# Simulated properties of K3RbV8Ag3AuO24, polymorph S731

The nominal charges in K3RbV8Ag3AuO24 are K +1, Rb +1, V +5, Ag +1, Au +1 and O -2. A structure search gave the polymorphs and their orderings their names. “The learned potential” is the interatomic potential of that search. Our DFT code, like VASP, is a plane-wave DFT code. These logs supplement a report on the compound, whose other calculations supply the inputs that aren't derived here.

S731, an ordered state, as relaxed in r²SCAN+rVV10 with no U, in fractional coordinates:
P1; a 9.141, b 9.294, c 9.395, α 108.2, β 104.3, γ 115.5
K 0.957 0.339 0.656
K 0.423 0.305 0.091
K 0.050 0.673 0.361
Rb 0.929 0.071 0.873
V 0.195 0.395 0.421
V 0.306 0.214 0.668
V 0.207 0.838 0.860
V 0.315 0.646 0.083
V 0.725 0.354 0.895
V 0.744 0.175 0.163
V 0.735 0.792 0.334
V 0.767 0.593 0.576
Ag 0.496 0.896 0.571
Ag 0.647 0.696 0.922
Ag 0.424 0.080 0.360
Au 0.038 0.912 0.148
O 0.244 0.309 0.274
O 0.297 0.044 0.528
O 0.303 0.618 0.500
O 0.250 0.343 0.586
O 0.164 0.133 0.740
O 0.957 0.310 0.348
O 0.537 0.679 0.143
O 0.366 0.979 0.836
O 0.271 0.702 0.917
O 0.170 0.431 0.008
O 0.166 0.959 0.006
O 0.306 0.765 0.248
O 0.700 0.181 0.744
O 0.719 0.990 0.036
O 0.901 0.539 0.931
O 0.760 0.331 0.082
O 0.574 0.120 0.211
O 0.532 0.372 0.840
O 0.006 0.688 0.665
O 0.916 0.875 0.295
O 0.723 0.621 0.389
O 0.663 0.380 0.531
O 0.745 0.952 0.481
O 0.707 0.697 0.703
Rb has 6 O at 2.68–2.96 Å; K has 8 to 10 O at 2.66–3.06 Å; V has 4 O at 1.61–1.83 Å; Ag has 3 or 4 O at 2.15–2.53 Å; Au has 2 O at 2.00–2.01 Å.
By those neighbours, no two Rb share an anion; the K polyhedra share corners and edges with one another and form chains; the V polyhedra share corners with one another and form chains; no two Ag share an anion; no two Au share an anion. All the bonds between cations and anions together form a three-dimensional network.

A calculation below may use another cell or other axes, or relax the structure again.

## Charges and bonding of K3RbV8Ag3AuO24 in polymorph S731

It is one ordered structure, in space group P1.

Bader's analysis divides space at the surfaces across which the electron density has no gradient, so that each nucleus has a basin. The basins were found in the density of all electrons, rebuilt from the projector-augmented waves, with the weights of Yu and Trinkle in critic2. The smooth valence density was then added up in them, since a grid can't resolve the cusps at the nuclei.

The cell has 40 atoms, and these vectors in Å, which fix the axes x, y and z and all fractional coordinates: a₁ = (9.1404, -0.0137, -0.0700); a₂ = (-2.3049, 9.1066, 0.1208); a₃ = (-3.9456, -4.0850, 7.3564). The density is that of r²SCAN+rVV10 in VASP at 600 eV, on a 3×2×3 mesh of k-points, and is tabulated on a grid of 144×144×144 points.

```
       N       E                     dE             d eps       ncg     rms          rms(c)
DAV:   1    -0.499748774605E+03   -0.49975E+03   -0.14175E+01  8072   0.401E+01    0.252E+01
DAV:   2    -0.499352047702E+03    0.39673E+00   -0.67818E+00  8000   0.446E+01    0.179E+01
DAV:   3    -0.498667095012E+03    0.68495E+00   -0.36193E+00  8176   0.348E+01    0.151E+01
DAV:   4    -0.498383054547E+03    0.28404E+00   -0.13152E+00  8312   0.152E+01    0.460E+00
DAV:   5    -0.498310472496E+03    0.72582E-01   -0.40625E-01  7784   0.891E+00    0.272E+00
DAV:   6    -0.498304714725E+03    0.57578E-02   -0.14581E-01  8336   0.433E+00    0.216E+00
DAV:   7    -0.498304081425E+03    0.63330E-03   -0.26662E-02  8368   0.181E+00    0.417E-01
DAV:   8    -0.498304261935E+03   -0.18051E-03   -0.87345E-03  8608   0.856E-01    0.484E-01
DAV:   9    -0.498304404048E+03   -0.14211E-03   -0.23903E-03  8512   0.465E-01    0.162E-01
DAV:  10    -0.498304493911E+03   -0.89863E-04   -0.87099E-04  8440   0.268E-01    0.158E-01
DAV:  11    -0.498304518795E+03   -0.24884E-04   -0.41042E-04  8352   0.189E-01    0.117E-01
DAV:  12    -0.498304519569E+03   -0.77412E-06   -0.17673E-04  6216   0.123E-01    0.456E-02
DAV:  13    -0.498304529599E+03   -0.10030E-04   -0.11025E-04  5896   0.824E-02
   1 F= -.49830453E+03 E0= -.49830453E+03  d E =-.808387E-44
```

This is critic2's table, with the atoms in order of atomic number. Volumes are in bohr³, each of 0.14818 Å³. The last column has the valence electrons in each basin, and the columns cp, ncp and mult, which label the sites, aren't used. Nor are Pop and Lap, the sums of the whole density and its Laplacian, which the cusps spoil.

```
* Integrated atomic properties
# Integrable properties 1 to 4
# Id   cp   ncp   Name  Z   mult     Volume            Pop             Lap          electrons
  1    1    1      O    8   --   1.21294931E+02  8.90598289E+00  1.62866579E+00  6.92701058E+00
  2    2    2      O    8   --   9.53446111E+01  8.96047230E+00  2.81582842E+00  6.96380768E+00
  3    3    3      O    8   --   1.17950045E+02  8.97864639E+00  4.50590080E-02  6.97004648E+00
  4    4    4      O    8   --   1.16862378E+02  9.09662604E+00 -8.25678101E-01  7.11158305E+00
  5    5    5      O    8   --   1.16458317E+02  8.90250167E+00  4.74567627E+00  6.92618206E+00
  6    6    6      O    8   --   1.16361867E+02  9.12986418E+00  1.57055427E+00  7.13613497E+00
  7    7    7      O    8   --   1.04562205E+02  9.09805977E+00  5.11222485E+00  7.11406199E+00
  8    8    8      O    8   --   1.11734227E+02  8.84411616E+00 -4.10104834E+00  6.85999589E+00
  9    9    9      O    8   --   1.12106308E+02  9.20127421E+00 -4.25381506E+00  7.08341184E+00
  10   10   10     O    8   --   1.18179356E+02  8.91507952E+00  4.75339520E+00  6.92135491E+00
  11   11   11     O    8   --   9.18438020E+01  9.04137208E+00 -2.49140871E+00  6.98915534E+00
  12   12   12     O    8   --   1.00824084E+02  8.95612557E+00  1.28109120E+00  6.95721655E+00
  13   13   13     O    8   --   9.66071312E+01  9.03455995E+00  1.42718455E+00  6.98467554E+00
  14   14   14     O    8   --   1.09347235E+02  8.93607364E+00 -4.60861479E-01  6.95049019E+00
  15   15   15     O    8   --   1.10740165E+02  8.89540439E+00  4.30416149E+00  6.90602984E+00
  16   16   16     O    8   --   1.12669696E+02  9.12401746E+00  1.31019054E+01  7.13784935E+00
  17   17   17     O    8   --   1.07023045E+02  8.93311004E+00 -2.03520172E+00  6.94769018E+00
  18   18   18     O    8   --   1.01046359E+02  9.12728240E+00 -7.42784983E+00  7.13078157E+00
  19   19   19     O    8   --   1.13340980E+02  9.14067313E+00  9.21413050E-01  7.11438892E+00
  20   20   20     O    8   --   1.03043017E+02  8.96405070E+00  2.10135778E+00  6.97579053E+00
  21   21   21     O    8   --   1.16059883E+02  9.13390722E+00 -4.12077460E+00  7.13089078E+00
  22   22   22     O    8   --   1.11129208E+02  8.90309459E+00 -6.53956922E-01  6.92324909E+00
  23   23   23     O    8   --   1.17844518E+02  8.92522120E+00 -4.84953218E+00  6.91443406E+00
  24   24   24     O    8   --   1.10931838E+02  8.93629063E+00 -7.86913501E+00  6.94981916E+00
  25   25   25     K    19  --   1.27630661E+02  1.79048487E+01 -6.37539600E+00  8.11822122E+00
  26   26   26     K    19  --   1.23129984E+02  2.05610391E+01 -1.23575641E+01  8.12379888E+00
  27   27   27     K    19  --   1.25612480E+02  1.82831849E+01 -4.53221952E+00  8.12850498E+00
  28   28   28     V    23  --   5.45345958E+01  2.04617033E+01  1.48620510E+00  1.07942109E+01
  29   29   29     V    23  --   5.31025977E+01  2.10500573E+01  3.63625975E+00  1.07933955E+01
  30   30   30     V    23  --   5.24952796E+01  2.17820290E+01  9.26412993E+00  1.07772192E+01
  31   31   31     V    23  --   5.36258945E+01  2.07131373E+01  1.93001567E+00  1.07970541E+01
  32   32   32     V    23  --   5.30161037E+01  2.04216593E+01 -1.25876967E+00  1.08042626E+01
  33   33   33     V    23  --   5.40412253E+01  2.04018267E+01  1.18823148E+00  1.07949323E+01
  34   34   34     V    23  --   5.44706117E+01  2.18335509E+01  2.53377999E+00  1.07896768E+01
  35   35   35     V    23  --   5.47063739E+01  2.03559927E+01  4.98413455E-01  1.08049225E+01
  36   36   36     Rb   37  --   1.54008031E+02  3.51834395E+01 -8.17627138E-01  8.12850627E+00
  37   37   37     Ag   47  --   1.34495947E+02  4.49827343E+01 -2.03214313E+00  1.82227090E+01
  38   38   38     Ag   47  --   1.36572748E+02  4.59451613E+01 -5.16310806E+00  1.82488269E+01
  39   39   39     Ag   47  --   1.23867507E+02  4.47032726E+01 -6.45547806E-01  1.82219135E+01
  40   40   40     Au   79  --   1.51154141E+02  7.68242552E+01  7.92608472E+00  1.84257945E+01
------------------------------------------------------------------------------------------------
  Sum                            4.13976939E+03  6.87491698E+02  1.54276592E-12  3.60000000E+02
```

critic2 took 14.0 s, reading the grids included, with 16 threads (AMD EPYC).

The basins hold 360.000 of the cell's 360 valence electrons, and fill 613.45 of its 613.45 Å³. An atom's charge is the valence count that the calculation gives it, less the electrons N in its basin. Its radius is that of a sphere of the basin's volume.

| Site | Atoms | Fractional position | Valence | N | Charge (e) | Volume (Å³) | Radius (Å) |
| --- | --- | --- | --- | --- | --- | --- | --- |
| K1 | 1 | 0.043 0.344 0.661 | 9 | 8.118 | +0.882 | 18.91 | 1.65 |
| K2 | 1 | 0.577 0.909 0.695 | 9 | 8.124 | +0.876 | 18.25 | 1.63 |
| K3 | 1 | 0.950 0.639 0.327 | 9 | 8.129 | +0.871 | 18.61 | 1.64 |
| Rb | 1 | 0.071 0.127 0.929 | 9 | 8.129 | +0.871 | 22.82 | 1.76 |
| V1 | 1 | 0.805 0.579 0.605 | 13 | 10.794 | +2.206 | 8.08 | 1.24 |
| V2 | 1 | 0.694 0.332 0.786 | 13 | 10.793 | +2.207 | 7.87 | 1.23 |
| V3 | 1 | 0.793 0.140 0.162 | 13 | 10.777 | +2.223 | 7.78 | 1.23 |
| V4 | 1 | 0.685 0.917 0.354 | 13 | 10.797 | +2.203 | 7.95 | 1.24 |
| V5 | 1 | 0.275 0.105 0.646 | 13 | 10.804 | +2.196 | 7.86 | 1.23 |
| V6 | 1 | 0.256 0.837 0.825 | 13 | 10.795 | +2.205 | 8.01 | 1.24 |
| V7 | 1 | 0.265 0.666 0.208 | 13 | 10.790 | +2.210 | 8.07 | 1.24 |
| V8 | 1 | 0.233 0.424 0.407 | 13 | 10.805 | +2.195 | 8.11 | 1.25 |
| Ag1 | 1 | 0.504 0.429 0.104 | 19 | 18.223 | +0.777 | 19.93 | 1.68 |
| Ag2 | 1 | 0.353 0.078 0.304 | 19 | 18.249 | +0.751 | 20.24 | 1.69 |
| Ag3 | 1 | 0.576 0.640 0.920 | 19 | 18.222 | +0.778 | 18.36 | 1.64 |
| Au | 1 | 0.962 0.852 0.088 | 19 | 18.426 | +0.574 | 22.40 | 1.75 |
| O1 | 1 | 0.756 0.726 0.691 | 6 | 6.927 | -0.927 | 17.97 | 1.62 |
| O2 | 1 | 0.703 0.472 0.956 | 6 | 6.964 | -0.964 | 14.13 | 1.50 |
| O3 | 1 | 0.697 0.500 0.382 | 6 | 6.970 | -0.970 | 17.48 | 1.61 |
| O4 | 1 | 0.750 0.414 0.657 | 6 | 7.112 | -1.112 | 17.32 | 1.60 |
| O5 | 1 | 0.836 0.260 0.867 | 6 | 6.926 | -0.926 | 17.26 | 1.60 |
| O6 | 1 | 0.043 0.652 0.690 | 6 | 7.136 | -1.136 | 17.24 | 1.60 |
| O7 | 1 | 0.463 0.857 0.321 | 6 | 7.114 | -1.114 | 15.49 | 1.55 |
| O8 | 1 | 0.634 0.164 0.021 | 6 | 6.860 | -0.860 | 16.56 | 1.58 |
| O9 | 1 | 0.729 0.083 0.298 | 6 | 7.083 | -1.083 | 16.61 | 1.58 |
| O10 | 1 | 0.830 0.992 0.569 | 6 | 6.921 | -0.921 | 17.51 | 1.61 |
| O11 | 1 | 0.834 0.994 0.041 | 6 | 6.989 | -0.989 | 13.61 | 1.48 |
| O12 | 1 | 0.694 0.752 0.235 | 6 | 6.957 | -0.957 | 14.94 | 1.53 |
| O13 | 1 | 0.300 0.256 0.819 | 6 | 6.985 | -0.985 | 14.32 | 1.51 |
| O14 | 1 | 0.281 0.964 0.010 | 6 | 6.950 | -0.950 | 16.20 | 1.57 |
| O15 | 1 | 0.099 0.069 0.461 | 6 | 6.906 | -0.906 | 16.41 | 1.58 |
| O16 | 1 | 0.240 0.918 0.669 | 6 | 7.138 | -1.138 | 16.70 | 1.59 |
| O17 | 1 | 0.426 0.789 0.880 | 6 | 6.948 | -0.948 | 15.86 | 1.56 |
| O18 | 1 | 0.468 0.160 0.628 | 6 | 7.131 | -1.131 | 14.97 | 1.53 |
| O19 | 1 | 0.994 0.335 0.312 | 6 | 7.114 | -1.114 | 16.80 | 1.59 |
| O20 | 1 | 0.084 0.705 0.125 | 6 | 6.976 | -0.976 | 15.27 | 1.54 |
| O21 | 1 | 0.277 0.611 0.379 | 6 | 7.131 | -1.131 | 17.20 | 1.60 |
| O22 | 1 | 0.337 0.469 0.620 | 6 | 6.923 | -0.923 | 16.47 | 1.58 |
| O23 | 1 | 0.255 0.519 0.048 | 6 | 6.914 | -0.914 | 17.46 | 1.61 |
| O24 | 1 | 0.293 0.297 0.303 | 6 | 6.950 | -0.950 | 16.44 | 1.58 |

For an error bar the charges were found again in r²SCAN with lighter settings: 500 eV, a 2×2×2 mesh, a grid of 108×120×120 points and no rVV10.

```
* Integrated atomic properties
# Integrable properties 1 to 4
# Id   cp   ncp   Name  Z   mult     Volume            Pop             Lap          electrons
  1    1    1      O    8   --   1.21159561E+02  8.93135263E+00 -3.51670525E+00  6.92162921E+00
  2    2    2      O    8   --   9.51684910E+01  8.98565188E+00 -2.40286315E+00  6.95853101E+00
  3    3    3      O    8   --   1.18007832E+02  8.96109244E+00  1.38939735E+00  6.96571418E+00
  4    4    4      O    8   --   1.16809928E+02  9.13731573E+00  1.29896418E+00  7.10576760E+00
  5    5    5      O    8   --   1.16244775E+02  8.97179617E+00 -1.08779751E+00  6.92074679E+00
  6    6    6      O    8   --   1.16058089E+02  9.09667550E+00  1.91832327E+00  7.13012245E+00
  7    7    7      O    8   --   1.04236287E+02  9.11722829E+00  5.72639611E+00  7.10699633E+00
  8    8    8      O    8   --   1.11738435E+02  8.82595100E+00  1.76653834E-01  6.85492700E+00
  9    9    9      O    8   --   1.11963191E+02  9.15846426E+00 -3.90311591E+00  7.07679129E+00
  10   10   10     O    8   --   1.18252193E+02  8.87674704E+00 -1.89846645E-01  6.91612751E+00
  11   11   11     O    8   --   9.17443128E+01  9.01941076E+00 -5.70071141E-01  6.98474378E+00
  12   12   12     O    8   --   1.00727658E+02  9.03737827E+00  1.05237932E+00  6.95183638E+00
  13   13   13     O    8   --   9.64764417E+01  8.94388417E+00 -2.31728177E+00  6.98028044E+00
  14   14   14     O    8   --   1.09213120E+02  8.91390135E+00 -6.72872765E-01  6.94624654E+00
  15   15   15     O    8   --   1.10733977E+02  8.85751672E+00  2.22255635E+00  6.90114215E+00
  16   16   16     O    8   --   1.12646500E+02  9.16167694E+00  6.71308061E+00  7.13263372E+00
  17   17   17     O    8   --   1.06883389E+02  8.91537108E+00 -6.09753172E+00  6.94363475E+00
  18   18   18     O    8   --   1.00901569E+02  9.09661111E+00 -2.71695772E+00  7.12520172E+00
  19   19   19     O    8   --   1.13164382E+02  9.11992285E+00 -4.98778390E-01  7.10846372E+00
  20   20   20     O    8   --   1.02926826E+02  8.96895059E+00 -1.33667654E+00  6.97142083E+00
  21   21   21     O    8   --   1.16031955E+02  9.08606911E+00  5.41904648E+00  7.12545669E+00
  22   22   22     O    8   --   1.11139205E+02  8.93565446E+00  2.81538438E+00  6.91866059E+00
  23   23   23     O    8   --   1.17612803E+02  8.85872199E+00 -2.02032701E+00  6.90814386E+00
  24   24   24     O    8   --   1.10859672E+02  8.91878919E+00  5.81003197E+00  6.94599469E+00
  25   25   25     K    19  --   1.27557072E+02  1.74802266E+01 -1.83788851E+00  8.11668317E+00
  26   26   26     K    19  --   1.23058172E+02  1.84822439E+01  3.95918385E+00  8.12225013E+00
  27   27   27     K    19  --   1.25611116E+02  1.74288103E+01  3.95886509E-01  8.12741055E+00
  28   28   28     V    23  --   5.49885683E+01  1.99841498E+01  3.61333233E-01  1.08120393E+01
  29   29   29     V    23  --   5.34774533E+01  2.04346795E+01 -1.52139751E+00  1.08103691E+01
  30   30   30     V    23  --   5.29033805E+01  2.02121415E+01 -2.66788733E+00  1.07944266E+01
  31   31   31     V    23  --   5.39641914E+01  2.03189421E+01  1.17139634E+00  1.08149642E+01
  32   32   32     V    23  --   5.33696148E+01  2.06113565E+01 -4.14783507E-01  1.08216079E+01
  33   33   33     V    23  --   5.43641876E+01  1.97636733E+01 -6.87120493E-02  1.08113083E+01
  34   34   34     V    23  --   5.49612530E+01  2.12304849E+01 -4.25301556E+00  1.08071928E+01
  35   35   35     V    23  --   5.51993029E+01  2.11208294E+01 -3.04666263E+00  1.08219677E+01
  36   36   36     Rb   37  --   1.54038550E+02  3.45449505E+01 -8.11338125E-01  8.12813655E+00
  37   37   37     Ag   47  --   1.34363733E+02  4.45698450E+01  1.52570598E+00  1.82214409E+01
  38   38   38     Ag   47  --   1.36468647E+02  4.48596379E+01 -2.68241265E+00  1.82465385E+01
  39   39   39     Ag   47  --   1.23814298E+02  4.45427220E+01  2.52203760E+00  1.82186120E+01
  40   40   40     Au   79  --   1.50929250E+02  7.24811594E+01  1.57166042E-01  1.84238356E+01
------------------------------------------------------------------------------------------------
  Sum                            4.13976939E+03  6.73961986E+02 -4.81831242E-12  3.59999996E+02
```

critic2 took 4.0 s, reading the grids included, with 16 threads (Intel(R) Xeon(R) Processor).

Then they were found with those settings in the hybrid HSE06.

```
       N       E                     dE             d eps       ncg     rms          rms(c)
DAV:   1    -0.364777782923E+03   -0.36478E+03   -0.53655E+00  6510   0.295E+01    0.813E+00
DAV:   2    -0.364257793279E+03    0.51999E+00   -0.98574E-01  6840   0.122E+01    0.504E+00
DAV:   3    -0.364375566691E+03   -0.11777E+00   -0.35866E-01  7200   0.601E+00    0.469E+00
DAV:   4    -0.364326194280E+03    0.49372E-01   -0.92287E-02  6825   0.330E+00    0.338E+00
DAV:   5    -0.364336631115E+03   -0.10437E-01   -0.54188E-02  6210   0.150E+00    0.257E+00
DAV:   6    -0.364333587251E+03    0.30439E-02   -0.67776E-03  4560   0.122E+00    0.203E+00
DAV:   7    -0.364333804814E+03   -0.21756E-03   -0.14904E-03  3240   0.651E-01    0.159E+00
DAV:   8    -0.364333735104E+03    0.69709E-04   -0.13586E-03  2880   0.458E-01    0.126E+00
DAV:   9    -0.364333711078E+03    0.24026E-04   -0.13540E-03  2880   0.215E-01    0.974E-01
DAV:  10    -0.364333764308E+03   -0.53230E-04   -0.62969E-04  2700   0.308E-01    0.734E-01
DAV:  11    -0.364333791285E+03   -0.26977E-04   -0.46217E-04  2385   0.158E-01    0.559E-01
DAV:  12    -0.364333823008E+03   -0.31723E-04   -0.30433E-04  2310   0.217E-01    0.414E-01
DAV:  13    -0.364333849841E+03   -0.26833E-04   -0.23722E-04  2205   0.127E-01    0.309E-01
DAV:  14    -0.364333873502E+03   -0.23661E-04   -0.17757E-04  2160   0.164E-01
   1 F= -.36433387E+03 E0= -.36433387E+03  d E =-.110214E-17
```

```
* Integrated atomic properties
# Integrable properties 1 to 4
# Id   cp   ncp   Name  Z   mult     Volume            Pop             Lap          electrons
  1    1    1      O    8   --   1.21577343E+02  8.94881805E+00 -3.44607051E+00  6.93848431E+00
  2    2    2      O    8   --   9.54477501E+01  9.00268365E+00 -2.46371438E+00  6.97481883E+00
  3    3    3      O    8   --   1.18347061E+02  8.97777525E+00  1.33059452E+00  6.98185604E+00
  4    4    4      O    8   --   1.17268226E+02  9.16738712E+00  1.34155130E+00  7.13572289E+00
  5    5    5      O    8   --   1.16333643E+02  8.98726411E+00 -9.59400738E-01  6.93580567E+00
  6    6    6      O    8   --   1.16292598E+02  9.12549614E+00  1.91702836E+00  7.15877063E+00
  7    7    7      O    8   --   1.04512544E+02  9.14491959E+00  5.33698773E+00  7.13435870E+00
  8    8    8      O    8   --   1.11873584E+02  8.83962881E+00  2.01983298E-01  6.86777728E+00
  9    9    9      O    8   --   1.12469824E+02  9.18949946E+00 -4.22817686E+00  7.10745196E+00
  10   10   10     O    8   --   1.18376670E+02  8.89221907E+00 -1.64680368E-01  6.93122115E+00
  11   11   11     O    8   --   9.21372053E+01  9.04336907E+00 -7.07573811E-01  7.00802711E+00
  12   12   12     O    8   --   1.01021928E+02  9.05382266E+00  1.19900591E+00  6.96769323E+00
  13   13   13     O    8   --   9.66967676E+01  8.96077890E+00 -2.28100379E+00  6.99652610E+00
  14   14   14     O    8   --   1.09531235E+02  8.93082426E+00 -8.10304519E-01  6.96285313E+00
  15   15   15     O    8   --   1.10985241E+02  8.87360529E+00  2.13785784E+00  6.91682401E+00
  16   16   16     O    8   --   1.12912809E+02  9.19035003E+00  6.56796869E+00  7.16114355E+00
  17   17   17     O    8   --   1.07015750E+02  8.92913996E+00 -5.78833269E+00  6.95701674E+00
  18   18   18     O    8   --   1.01221319E+02  9.12487546E+00 -2.92460518E+00  7.15321046E+00
  19   19   19     O    8   --   1.13413202E+02  9.14895260E+00 -6.33894343E-01  7.13727154E+00
  20   20   20     O    8   --   1.03329441E+02  8.99060674E+00 -1.26821002E+00  6.99255487E+00
  21   21   21     O    8   --   1.16289646E+02  9.11407207E+00  5.97589246E+00  7.15320781E+00
  22   22   22     O    8   --   1.11276911E+02  8.94826434E+00  2.62646933E+00  6.93100918E+00
  23   23   23     O    8   --   1.17816732E+02  8.87108642E+00 -1.81891442E+00  6.91973218E+00
  24   24   24     O    8   --   1.11161521E+02  8.93484800E+00  5.92573298E+00  6.96185226E+00
  25   25   25     K    19  --   1.27527870E+02  1.74774953E+01 -1.72952694E+00  8.11411128E+00
  26   26   26     K    19  --   1.23001272E+02  1.84795165E+01  4.10738505E+00  8.11948685E+00
  27   27   27     K    19  --   1.25633726E+02  1.74258237E+01  5.28069538E-01  8.12467313E+00
  28   28   28     V    23  --   5.45481086E+01  1.99211508E+01  3.10067563E-01  1.07510252E+01
  29   29   29     V    23  --   5.30505424E+01  2.03706566E+01 -1.67915324E+00  1.07480053E+01
  30   30   30     V    23  --   5.24519060E+01  2.01459325E+01 -2.52179228E+00  1.07307032E+01
  31   31   31     V    23  --   5.35483708E+01  2.02564046E+01  1.22817027E+00  1.07540777E+01
  32   32   32     V    23  --   5.29557575E+01  2.05484797E+01 -1.66326026E-01  1.07602079E+01
  33   33   33     V    23  --   5.38978447E+01  1.97005482E+01 -8.58213232E-02  1.07490467E+01
  34   34   34     V    23  --   5.44584623E+01  2.11627051E+01 -4.70214939E+00  1.07421817E+01
  35   35   35     V    23  --   5.47378086E+01  2.10587669E+01 -3.28257286E+00  1.07605265E+01
  36   36   36     Rb   37  --   1.54058969E+02  3.45420350E+01 -6.89959223E-01  8.12545708E+00
  37   37   37     Ag   47  --   1.33622618E+02  4.45816717E+01  1.87811013E+00  1.82321271E+01
  38   38   38     Ag   47  --   1.35523261E+02  4.48627086E+01 -2.62550612E+00  1.82494937E+01
  39   39   39     Ag   47  --   1.23372252E+02  4.45647645E+01  2.19849856E+00  1.82380175E+01
  40   40   40     Au   79  --   1.50071667E+02  7.24731803E+01  1.66315514E-01  1.84156660E+01
------------------------------------------------------------------------------------------------
  Sum                            4.13976939E+03  6.73962127E+02  3.82080478E-12  3.59999996E+02
```

The error bar is the root of the sum of the squares of the two changes in each element's mean. It covers the settings and the choice between these two functionals, and not the choice of how to divide space.

| Element | First run (e) | Lighter settings (e) | HSE06 (e) | ± |
| --- | --- | --- | --- | --- |
| Rb | +0.871 | +0.872 | +0.874 | 0.003 |
| K | +0.877 | +0.878 | +0.881 | 0.003 |
| V | +2.206 | +2.188 | +2.251 | 0.065 |
| Ag | +0.769 | +0.771 | +0.760 | 0.011 |
| Au | +0.574 | +0.576 | +0.584 | 0.008 |
| O | -1.001 | -0.996 | -1.016 | 0.021 |

Hirshfeld's rule divides space otherwise. It shares the density at each point among the atoms in proportion to their free, neutral densities, and usually gives smaller charges. Here it was applied to the smooth valence density of the first run.

```
* Integrated atomic properties
# Integrable properties 1 to 4
# Id   cp   ncp   Name  Z   mult     Volume            Pop             Lap          electrons
  1    1    1      O    8   --   7.39958951E+01  8.29447209E+00 -1.57662810E+00  6.31742451E+00
  2    2    2      O    8   --   6.24178489E+01  8.30919422E+00 -1.65983028E+00  6.31442105E+00
  3    3    3      O    8   --   6.91299643E+01  8.32293596E+00 -1.66278925E+00  6.31617306E+00
  4    4    4      O    8   --   6.45804906E+01  8.29305845E+00 -2.07405412E+00  6.31102550E+00
  5    5    5      O    8   --   7.17273033E+01  8.28013551E+00 -1.63975587E+00  6.30569739E+00
  6    6    6      O    8   --   6.37372581E+01  8.30488057E+00 -2.14339579E+00  6.31414984E+00
  7    7    7      O    8   --   5.94942798E+01  8.28022786E+00 -2.09849459E+00  6.29919812E+00
  8    8    8      O    8   --   7.06929742E+01  8.23735384E+00 -1.60244730E+00  6.25530186E+00
  9    9    9      O    8   --   6.44264967E+01  8.41225023E+00 -2.01858995E+00  6.29741347E+00
  10   10   10     O    8   --   7.24489865E+01  8.29594584E+00 -1.63455443E+00  6.30413310E+00
  11   11   11     O    8   --   6.02544127E+01  8.35226606E+00 -1.76598191E+00  6.30037914E+00
  12   12   12     O    8   --   6.42312506E+01  8.31272191E+00 -1.66678923E+00  6.31576086E+00
  13   13   13     O    8   --   6.28083131E+01  8.37102475E+00 -1.70840789E+00  6.32297870E+00
  14   14   14     O    8   --   6.79561229E+01  8.30170245E+00 -1.64100732E+00  6.31787495E+00
  15   15   15     O    8   --   6.96207010E+01  8.26991814E+00 -1.65381923E+00  6.28256143E+00
  16   16   16     O    8   --   6.27038188E+01  8.29474914E+00 -2.15547175E+00  6.31162568E+00
  17   17   17     O    8   --   6.52138559E+01  8.27570920E+00 -1.68979766E+00  6.29224931E+00
  18   18   18     O    8   --   5.89448657E+01  8.30063530E+00 -2.13120261E+00  6.30705309E+00
  19   19   19     O    8   --   6.34534742E+01  8.32286811E+00 -2.12228964E+00  6.29963758E+00
  20   20   20     O    8   --   6.25381532E+01  8.27400284E+00 -1.74404328E+00  6.28607974E+00
  21   21   21     O    8   --   6.36003161E+01  8.31110900E+00 -2.12972476E+00  6.31108482E+00
  22   22   22     O    8   --   6.78219073E+01  8.26715047E+00 -1.64813187E+00  6.28930385E+00
  23   23   23     O    8   --   7.18010484E+01  8.30129822E+00 -1.59785531E+00  6.29252907E+00
  24   24   24     O    8   --   6.84175710E+01  8.29730913E+00 -1.64536310E+00  6.31260450E+00
  25   25   25     K    19  --   1.75647240E+02  1.84716794E+01  1.92122907E+00  8.68342308E+00
  26   26   26     K    19  --   1.68433329E+02  2.11401194E+01  1.97445917E+00  8.70099932E+00
  27   27   27     K    19  --   1.71441583E+02  1.88626410E+01  1.98476023E+00  8.70598449E+00
  28   28   28     V    23  --   1.63933092E+02  2.21115611E+01  4.00531962E+00  1.24371290E+01
  29   29   29     V    23  --   1.49289557E+02  2.27082895E+01  4.07387140E+00  1.24446374E+01
  30   30   30     V    23  --   1.49621177E+02  2.34396778E+01  4.06695464E+00  1.24276041E+01
  31   31   31     V    23  --   1.52021784E+02  2.23597590E+01  4.05255735E+00  1.24367923E+01
  32   32   32     V    23  --   1.45307504E+02  2.20817095E+01  4.07741603E+00  1.24570610E+01
  33   33   33     V    23  --   1.55093242E+02  2.20460883E+01  4.00128694E+00  1.24320865E+01
  34   34   34     V    23  --   1.55295896E+02  2.34720258E+01  3.92619246E+00  1.24209563E+01
  35   35   35     V    23  --   1.56708810E+02  2.19853733E+01  3.96717428E+00  1.24273466E+01
  36   36   36     Rb   37  --   1.99835330E+02  3.57667945E+01  2.19771366E+00  8.71358466E+00
  37   37   37     Ag   47  --   1.57296298E+02  4.53514432E+01  9.42001657E-01  1.85922466E+01
  38   38   38     Ag   47  --   1.57944240E+02  4.62778278E+01  8.00781171E-01  1.85817702E+01
  39   39   39     Ag   47  --   1.44729412E+02  4.50942074E+01  9.62799179E-01  1.86132780E+01
  40   40   40     Au   79  --   1.55153582E+02  7.70395822E+01  4.55908378E-01  1.86484395E+01
------------------------------------------------------------------------------------------------
  Sum                            4.13976939E+03  6.87491698E+02 -4.00200761E-10  3.60000000E+02
```

critic2 took 37.3 s, reading the grids included, with 16 threads (AMD EPYC).

| Element | Valence | Mean N | Hirshfeld charge (e) | Bader charge (e) |
| --- | --- | --- | --- | --- |
| Rb | 9 | 8.714 | +0.286 | +0.871 |
| K | 9 | 8.697 | +0.303 | +0.877 |
| V | 13 | 12.435 | +0.565 | +2.206 |
| Ag | 19 | 18.596 | +0.404 | +0.769 |
| Au | 19 | 18.648 | +0.352 | +0.574 |
| O | 6 | 6.303 | -0.303 | -1.001 |

The nominal charges are oxidation states that were assumed with the composition, and not calculated, so they need not be this structure's. Against them the mean Bader charges are Rb +0.87 for +1 (87%), K +0.88 for +1 (88%), V +2.21 for +5 (44%), Ag +0.77 for +1 (77%), Au +0.57 for +1 (57%) and O -1.00 for -2 (50%).

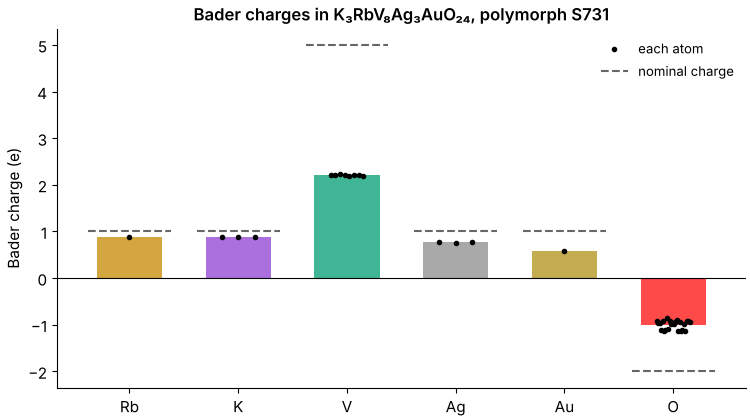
The Bader charge of each atom (dots) and each element's mean (bars), with the assumed nominal charges (dashed).

Neighbours are pairs with no third atom in the sphere that they span, and within 1.2 times either atom's nearest distance, with each distance scaled by the two covalent radii. A contact with under a fifth of the density of the densest one between the same elements is left out, as is one whose line dips twice. Along each pair's straight line the density of all electrons was interpolated, and its least value found. That lies close to the bond critical point of an unbent bond. It is low where closed shells touch, and higher where electrons are shared. Its place divides the distance into two radii.

| Pair | Distance (Å) | In the cell | Least density (e/Å³) | First radius (Å) | Second radius (Å) |
| --- | --- | --- | --- | --- | --- |
| V3–O8 | 1.612 | 1 | 1.809 | 0.84 | 0.77 |
| V4–O10 | 1.621 | 1 | 1.759 | 0.84 | 0.78 |
| V2–O5 | 1.623 | 1 | 1.752 | 0.84 | 0.78 |
| V5–O15 | 1.625 | 1 | 1.746 | 0.84 | 0.78 |
| V1–O1 | 1.628 | 1 | 1.723 | 0.85 | 0.78 |
| V7–O23 | 1.629 | 1 | 1.724 | 0.85 | 0.78 |
| V8–O22 | 1.631 | 1 | 1.701 | 0.85 | 0.78 |
| V6–O17 | 1.641 | 1 | 1.640 | 0.85 | 0.79 |
| V6–O14 | 1.644 | 1 | 1.628 | 0.85 | 0.79 |
| V8–O24 | 1.645 | 1 | 1.631 | 0.86 | 0.79 |
| V4–O12 | 1.651 | 1 | 1.613 | 0.84 | 0.81 |
| V1–O3 | 1.656 | 1 | 1.561 | 0.84 | 0.81 |
| V5–O13 | 1.659 | 1 | 1.566 | 0.85 | 0.81 |
| V2–O2 | 1.662 | 1 | 1.559 | 0.85 | 0.81 |
| V7–O20 | 1.688 | 1 | 1.387 | 0.86 | 0.83 |
| V3–O11 | 1.710 | 1 | 1.339 | 0.87 | 0.84 |
| V3–O9 | 1.772 | 1 | 1.115 | 0.90 | 0.87 |
| V7–O7 | 1.778 | 1 | 1.102 | 0.91 | 0.87 |
| V1–O4 | 1.786 | 1 | 1.062 | 0.91 | 0.88 |
| V2–O4 | 1.788 | 1 | 1.056 | 0.91 | 0.88 |
| V7–O21 | 1.789 | 1 | 1.068 | 0.91 | 0.88 |
| V4–O9 | 1.793 | 1 | 1.041 | 0.91 | 0.88 |
| V3–O19 | 1.794 | 1 | 1.048 | 0.91 | 0.88 |
| V8–O19 | 1.799 | 1 | 1.031 | 0.92 | 0.88 |
| V5–O16 | 1.800 | 1 | 1.029 | 0.92 | 0.88 |
| V6–O6 | 1.801 | 1 | 1.030 | 0.92 | 0.88 |
| V6–O16 | 1.808 | 1 | 1.005 | 0.90 | 0.90 |
| V5–O18 | 1.812 | 1 | 1.004 | 0.91 | 0.91 |
| V1–O6 | 1.814 | 1 | 0.989 | 0.91 | 0.91 |
| V2–O18 | 1.820 | 1 | 0.981 | 0.91 | 0.91 |
| V4–O7 | 1.828 | 1 | 0.953 | 0.91 | 0.91 |
| V8–O21 | 1.829 | 1 | 0.951 | 0.91 | 0.91 |
| Au–O20 | 2.001 | 1 | 0.829 | 1.06 | 0.94 |
| Au–O11 | 2.010 | 1 | 0.822 | 1.07 | 0.94 |
| Ag1–O3 | 2.154 | 1 | 0.499 | 1.14 | 1.01 |
| Ag1–O13 | 2.170 | 1 | 0.482 | 1.15 | 1.02 |
| Ag3–O17 | 2.194 | 1 | 0.455 | 1.16 | 1.03 |
| Ag3–O2 | 2.199 | 1 | 0.461 | 1.17 | 1.03 |
| Ag2–O24 | 2.264 | 1 | 0.393 | 1.20 | 1.06 |
| Ag2–O14 | 2.302 | 1 | 0.357 | 1.22 | 1.08 |
| Ag3–O22 | 2.319 | 1 | 0.341 | 1.23 | 1.09 |
| Ag3–O12 | 2.372 | 1 | 0.312 | 1.26 | 1.11 |
| Ag2–O18 | 2.489 | 1 | 0.240 | 1.29 | 1.19 |
| Ag2–O7 | 2.534 | 1 | 0.215 | 1.32 | 1.22 |
| Ag3–Au | 2.953 | 1 | 0.195 | 1.42 | 1.54 |
| Ag2–Au | 2.958 | 1 | 0.196 | 1.42 | 1.54 |
| Rb–O5 | 2.683 | 1 | 0.155 | 1.42 | 1.26 |
| Rb–O10 | 2.703 | 1 | 0.148 | 1.43 | 1.27 |
| Rb–O14 | 2.742 | 1 | 0.143 | 1.45 | 1.29 |
| Rb–O24 | 2.762 | 1 | 0.135 | 1.46 | 1.30 |
| Rb–O13 | 2.871 | 1 | 0.107 | 1.52 | 1.35 |
| Rb–O11 | 2.956 | 1 | 0.089 | 1.57 | 1.39 |
| Ag1–Ag3 | 3.116 | 1 | 0.111 | 1.56 | 1.56 |
| K2–O1 | 2.659 | 1 | 0.125 | 1.36 | 1.30 |
| K1–O13 | 2.663 | 1 | 0.130 | 1.36 | 1.30 |
| K3–O3 | 2.688 | 1 | 0.122 | 1.37 | 1.32 |
| K3–O12 | 2.712 | 1 | 0.113 | 1.38 | 1.33 |
| K2–O11 | 2.736 | 1 | 0.110 | 1.40 | 1.34 |
| K3–O2 | 2.763 | 1 | 0.101 | 1.41 | 1.35 |
| K3–O20 | 2.788 | 1 | 0.099 | 1.42 | 1.37 |
| K3–O16 | 2.853 | 1 | 0.084 | 1.46 | 1.40 |
| K3–O21 | 2.916 | 1 | 0.077 | 1.49 | 1.43 |
| K3–O19 | 2.956 | 1 | 0.066 | 1.51 | 1.45 |
| K3–O6 | 3.059 | 1 | 0.057 | 1.53 | 1.53 |
| Rb–Au | 3.491 | 1 | 0.062 | 1.68 | 1.82 |
| K3–Ag1 | 3.315 | 1 | 0.054 | 1.59 | 1.72 |
| Rb–Ag1 | 3.525 | 1 | 0.048 | 1.73 | 1.80 |
| K1–Rb | 3.646 | 1 | 0.022 | 1.75 | 1.90 |
| K2–Rb | 3.676 | 1 | 0.021 | 1.76 | 1.91 |

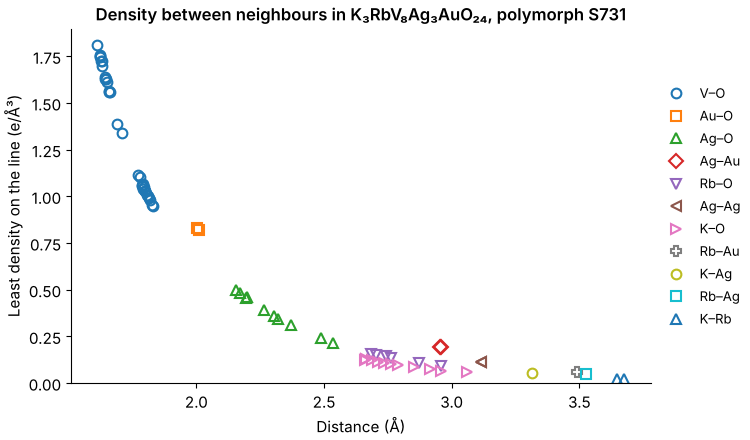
The least electron density on the straight line between each pair of neighbours, against their distance.

This is the density in e/Å³ along the densest contact of each pair of elements, against the share of the way from the first atom to the second.

| Share | V–O, 1.61 Å | Au–O, 2.00 Å | Ag–O, 2.15 Å | Ag–Au, 2.96 Å | Rb–O, 2.68 Å | Ag–Ag, 3.12 Å | K–O, 2.66 Å | Rb–Au, 3.49 Å | K–Ag, 3.31 Å | Rb–Ag, 3.53 Å | K–Rb, 3.65 Å |
| --- | --- | --- | --- | --- | --- | --- | --- | --- | --- | --- | --- |
| 0.15 | 25.4 | 81.8 | 24.7 | 14.2 | 12.8 | 12.9 | 4.96 | 4.16 | 3.85 | 4.03 | 3.38 |
| 0.20 | 13.1 | 24.7 | 15.3 | 6.68 | 3.86 | 5.54 | 3.5 | 2.04 | 2.22 | 1.99 | 1.67 |
| 0.25 | 10 | 12.4 | 9.17 | 2.7 | 2.24 | 2.12 | 2.18 | 1.06 | 1.03 | 1.02 | 0.678 |
| 0.30 | 6.92 | 6.64 | 4.73 | 1.13 | 1.38 | 0.855 | 1.18 | 0.502 | 0.437 | 0.479 | 0.259 |
| 0.35 | 4.47 | 3.5 | 2.35 | 0.529 | 0.8 | 0.385 | 0.605 | 0.229 | 0.185 | 0.215 | 0.0998 |
| 0.40 | 2.94 | 1.91 | 1.21 | 0.293 | 0.447 | 0.203 | 0.309 | 0.111 | 0.0881 | 0.101 | 0.0425 |
| 0.45 | 2.13 | 1.17 | 0.707 | 0.209 | 0.256 | 0.131 | 0.175 | 0.0681 | 0.0568 | 0.0569 | 0.0245 |
| 0.50 | 1.83 | 0.875 | 0.519 | 0.201 | 0.17 | 0.111 | 0.131 | 0.0645 | 0.0562 | 0.0481 | 0.0236 |
| 0.55 | 1.87 | 0.838 | 0.516 | 0.255 | 0.159 | 0.132 | 0.148 | 0.0905 | 0.0781 | 0.0608 | 0.0368 |
| 0.60 | 2.19 | 0.996 | 0.657 | 0.396 | 0.216 | 0.205 | 0.226 | 0.156 | 0.134 | 0.101 | 0.0765 |
| 0.65 | 2.76 | 1.36 | 0.975 | 0.715 | 0.362 | 0.386 | 0.39 | 0.299 | 0.263 | 0.197 | 0.175 |
| 0.70 | 3.62 | 1.99 | 1.55 | 1.44 | 0.673 | 0.854 | 0.722 | 0.641 | 0.598 | 0.441 | 0.407 |
| 0.75 | 4.77 | 2.96 | 2.51 | 3.17 | 1.31 | 2.11 | 1.38 | 1.54 | 1.54 | 1.15 | 0.909 |
| 0.80 | 6.14 | 4.37 | 3.99 | 7.38 | 2.5 | 5.53 | 2.61 | 4.08 | 4.32 | 3.33 | 1.84 |
| 0.85 | 8.45 | 6.14 | 5.96 | 17.6 | 4.55 | 12.9 | 4.69 | 11.1 | 11.3 | 9.59 | 3.66 |

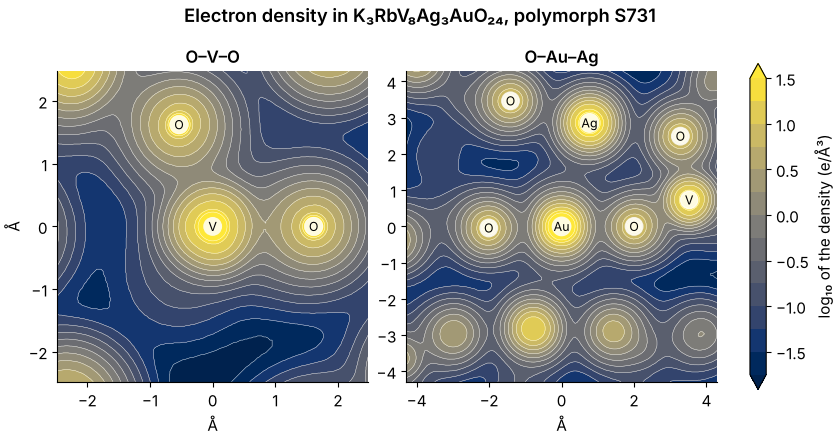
The density of all electrons in planes through O–V–O and O–Au–Ag, with contours a quarter of a decade apart. Atoms within 0.35 Å of a plane are labelled.

The electron localisation function, ELF, is near 1 where electrons pair, 0.5 in a uniform gas, and near 0 between closed shells. It was found from the smooth valence orbitals on a grid of 56×56×56 points, so it is only qualitative near a nucleus, and means nothing inside the cores. These are its values along the same lines.

| Share | V–O | Au–O | Ag–O | Ag–Au | Rb–O | Ag–Ag | K–O | Rb–Au | K–Ag | Rb–Ag | K–Rb |
| --- | --- | --- | --- | --- | --- | --- | --- | --- | --- | --- | --- |
| 0.25 | 0.70 | 0.60 | 0.62 | 0.53 | 0.89 | 0.50 | 0.87 | 0.88 | 0.85 | 0.88 | 0.82 |
| 0.30 | 0.69 | 0.54 | 0.57 | 0.40 | 0.89 | 0.36 | 0.85 | 0.81 | 0.71 | 0.80 | 0.64 |
| 0.35 | 0.60 | 0.43 | 0.45 | 0.26 | 0.84 | 0.24 | 0.73 | 0.55 | 0.35 | 0.57 | 0.27 |
| 0.40 | 0.46 | 0.30 | 0.29 | 0.16 | 0.65 | 0.14 | 0.40 | 0.15 | 0.06 | 0.17 | 0.04 |
| 0.45 | 0.35 | 0.19 | 0.15 | 0.11 | 0.29 | 0.08 | 0.10 | 0.03 | 0.02 | 0.03 | 0.01 |
| 0.50 | 0.35 | 0.17 | 0.10 | 0.13 | 0.07 | 0.06 | 0.03 | 0.04 | 0.03 | 0.02 | 0.01 |
| 0.55 | 0.48 | 0.27 | 0.18 | 0.23 | 0.06 | 0.08 | 0.08 | 0.11 | 0.06 | 0.04 | 0.04 |
| 0.60 | 0.65 | 0.51 | 0.42 | 0.32 | 0.20 | 0.15 | 0.35 | 0.21 | 0.11 | 0.09 | 0.21 |
| 0.65 | 0.75 | 0.73 | 0.71 | 0.39 | 0.55 | 0.24 | 0.67 | 0.29 | 0.19 | 0.17 | 0.57 |
| 0.70 | 0.77 | 0.82 | 0.83 | 0.46 | 0.79 | 0.36 | 0.81 | 0.38 | 0.29 | 0.27 | 0.80 |
| 0.75 | 0.73 | 0.81 | 0.85 | 0.54 | 0.86 | 0.50 | 0.86 | 0.48 | 0.45 | 0.41 | 0.88 |

| Pair | Mean ELF where the density is least |
| --- | --- |
| V–O | 0.31 |
| Au–O | 0.21 |
| Ag–O | 0.11 |
| Ag–Au | 0.12 |
| Rb–O | 0.04 |
| Ag–Ag | 0.06 |
| K–O | 0.03 |
| Rb–Au | 0.03 |
| K–Ag | 0.02 |
| Rb–Ag | 0.02 |
| K–Rb | 0.01 |

Its maxima above 0.6 that lie over 0.45 Å from every nucleus mark bonding pairs, lone pairs, or the closed outer shell of an anion or a cation. One this close to a heavy atom can lie inside its core. In a void with almost no density the function is unreliable. Those over 0.5 Å beyond the nearest atom's covalent radius aren't listed. This is the highest beside each site.

| Nearest site | ELF | Fractional position | Distance (Å) | Next nearest | Its distance (Å) |
| --- | --- | --- | --- | --- | --- |
| Rb | 0.90 | 0.054 0.179 0.875 | 0.80 | O5 | 2.28 |
| O11 | 0.88 | 0.804 0.982 0.964 | 0.60 | V3 | 2.03 |
| K1 | 0.88 | 0.125 0.411 0.714 | 0.68 | O22 | 2.46 |
| O2 | 0.88 | 0.750 0.500 0.036 | 0.59 | V2 | 2.10 |
| O1 | 0.88 | 0.714 0.768 0.696 | 0.62 | K2 | 2.04 |
| K2 | 0.88 | 0.571 0.857 0.732 | 0.69 | O17 | 2.40 |
| K3 | 0.88 | 0.946 0.696 0.393 | 0.69 | O12 | 2.43 |
| O12 | 0.88 | 0.732 0.714 0.250 | 0.56 | V4 | 2.09 |
| O23 | 0.87 | 0.214 0.464 0.964 | 0.65 | V7 | 2.22 |
| O15 | 0.87 | 0.036 0.089 0.429 | 0.64 | V5 | 2.18 |
| O13 | 0.87 | 0.250 0.286 0.804 | 0.58 | V5 | 2.00 |
| O10 | 0.87 | 0.875 0.000 0.643 | 0.60 | Rb | 2.14 |
| O5 | 0.87 | 0.875 0.232 0.911 | 0.59 | V2 | 2.18 |
| O8 | 0.87 | 0.589 0.179 0.964 | 0.59 | V3 | 2.19 |
| O20 | 0.87 | 0.036 0.643 0.054 | 0.60 | V7 | 1.87 |
| O21 | 0.86 | 0.286 0.679 0.429 | 0.62 | V7 | 1.94 |
| O6 | 0.86 | 0.054 0.589 0.661 | 0.62 | V1 | 2.07 |
| O22 | 0.86 | 0.393 0.446 0.661 | 0.63 | Ag3 | 2.05 |
| O24 | 0.86 | 0.268 0.286 0.232 | 0.56 | V8 | 1.94 |
| O4 | 0.86 | 0.768 0.357 0.625 | 0.62 | V2 | 1.94 |
| O7 | 0.86 | 0.446 0.893 0.375 | 0.61 | V7 | 1.92 |
| O17 | 0.86 | 0.500 0.821 0.946 | 0.59 | Ag3 | 1.98 |
| O19 | 0.86 | 0.982 0.393 0.339 | 0.58 | V8 | 2.01 |
| O14 | 0.86 | 0.339 0.000 0.089 | 0.60 | Ag2 | 1.83 |
| O16 | 0.86 | 0.196 0.857 0.589 | 0.64 | V5 | 2.08 |
| O3 | 0.86 | 0.714 0.446 0.357 | 0.58 | V1 | 1.90 |
| O9 | 0.86 | 0.696 0.125 0.321 | 0.59 | V3 | 2.04 |
| O18 | 0.86 | 0.464 0.089 0.589 | 0.63 | V5 | 2.04 |
| V6 | 0.83 | 0.250 0.804 0.768 | 0.49 | O17 | 1.57 |
| V4 | 0.83 | 0.679 0.964 0.393 | 0.51 | O10 | 1.51 |
| V8 | 0.83 | 0.196 0.411 0.339 | 0.52 | O24 | 1.59 |
| V2 | 0.83 | 0.679 0.286 0.732 | 0.49 | O5 | 1.59 |
| V1 | 0.83 | 0.821 0.536 0.589 | 0.47 | O4 | 1.60 |
| V5 | 0.82 | 0.321 0.107 0.696 | 0.47 | O13 | 1.62 |
| V7 | 0.82 | 0.268 0.714 0.250 | 0.49 | O20 | 1.54 |
| V3 | 0.82 | 0.839 0.125 0.196 | 0.49 | O11 | 1.55 |
| Au | 0.64 | 0.982 0.911 0.107 | 0.48 | O11 | 1.72 |
| Ag2 | 0.63 | 0.321 0.054 0.232 | 0.54 | O14 | 1.79 |
| Ag3 | 0.62 | 0.625 0.625 0.911 | 0.53 | O2 | 1.84 |
| Ag1 | 0.62 | 0.554 0.429 0.161 | 0.53 | O3 | 1.67 |

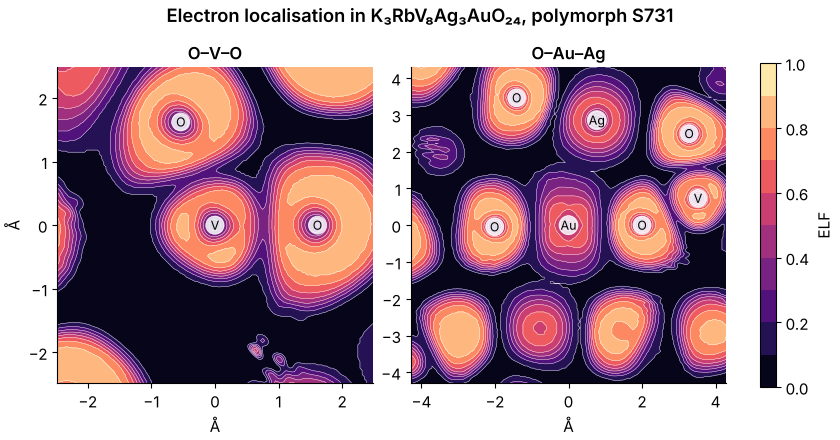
The electron localisation function of the valence electrons in planes through O–V–O and O–Au–Ag. Atoms within 0.35 Å of a plane are labelled, and values inside their cores mean nothing. Any specks or ragged edges where the density is low are numerical noise.

VASP averages an electron's electrostatic energy in the smooth density over a small sphere round each nucleus. Between atoms of one element, a lower energy tends to bind the core electrons more tightly. It isn't a core level, which also feels exchange and correlation, and the true shape of the atom's own shells inside its sphere. So calculated core levels can split by more or less. These are VASP's values in eV, with the atoms in order of atomic number.

```
 average (electrostatic) potential at core
       1-120.9362       2-121.1255       3-121.0910       4-121.5138       5-120.9543
       6-121.5280       7-121.9554       8-121.2244       9-121.6602      10-121.0332
      11-121.6612      12-121.1430      13-121.2162      14-121.1370      15-121.0763
      16-121.6102      17-121.2062      18-121.7016      19-121.7223      20-121.8629
      21-121.8102      22-121.2366      23-121.4354      24-121.2694      25 -82.2948
      26 -82.2238      27 -82.2707      28-104.7449      29-104.7454      30-105.0520
      31-104.8053      32-104.8071      33-104.8449      34-105.2522      35-104.8953
      36 -56.6498      37 -94.8967      38 -94.9616      39 -94.9520      40 -95.9472
```

| Site | Energy at the core (eV) | Below the element's mean (eV) | Madelung potential of the Bader charges (V) | Of the nominal charges (V) |
| --- | --- | --- | --- | --- |
| K1 | -82.295 | +0.03 | -8.19 | -11.36 |
| K2 | -82.224 | -0.04 | -8.23 | -11.46 |
| K3 | -82.271 | +0.01 | -8.07 | -11.05 |
| Rb | -56.650 | 0.00 | -8.15 | -14.10 |
| V1 | -104.745 | -0.15 | -24.72 | -51.78 |
| V2 | -104.745 | -0.15 | -24.81 | -52.53 |
| V3 | -105.052 | +0.16 | -24.82 | -52.92 |
| V4 | -104.805 | -0.09 | -24.51 | -52.34 |
| V5 | -104.807 | -0.09 | -24.35 | -51.86 |
| V6 | -104.845 | -0.05 | -24.62 | -51.42 |
| V7 | -105.252 | +0.36 | -24.20 | -50.77 |
| V8 | -104.895 | 0.00 | -24.21 | -51.18 |
| Ag1 | -94.897 | -0.04 | -9.56 | -18.12 |
| Ag2 | -94.962 | +0.02 | -8.27 | -12.42 |
| Ag3 | -94.952 | +0.02 | -9.40 | -17.24 |
| Au | -95.947 | 0.00 | -7.29 | -15.30 |
| O1 | -120.936 | -0.44 | +11.61 | +25.26 |
| O2 | -121.126 | -0.25 | +11.88 | +23.71 |
| O3 | -121.091 | -0.29 | +11.88 | +24.77 |
| O4 | -121.514 | +0.13 | +15.49 | +33.33 |
| O5 | -120.954 | -0.43 | +11.53 | +24.71 |
| O6 | -121.528 | +0.15 | +15.87 | +33.58 |
| O7 | -121.955 | +0.58 | +15.90 | +33.72 |
| O8 | -121.224 | -0.16 | +10.81 | +25.33 |
| O9 | -121.660 | +0.28 | +15.20 | +32.64 |
| O10 | -121.033 | -0.35 | +11.65 | +24.88 |
| O11 | -121.661 | +0.28 | +12.14 | +23.65 |
| O12 | -121.143 | -0.24 | +12.10 | +24.32 |
| O13 | -121.216 | -0.16 | +12.36 | +23.65 |
| O14 | -121.137 | -0.24 | +12.09 | +26.05 |
| O15 | -121.076 | -0.30 | +11.68 | +26.71 |
| O16 | -121.610 | +0.23 | +16.07 | +33.62 |
| O17 | -121.206 | -0.17 | +11.81 | +25.59 |
| O18 | -121.702 | +0.32 | +15.78 | +33.03 |
| O19 | -121.722 | +0.34 | +15.74 | +33.08 |
| O20 | -121.863 | +0.48 | +12.34 | +26.50 |
| O21 | -121.810 | +0.43 | +16.14 | +34.00 |
| O22 | -121.237 | -0.14 | +11.66 | +25.76 |
| O23 | -121.435 | +0.06 | +11.73 | +24.98 |
| O24 | -121.269 | -0.11 | +12.21 | +25.99 |

The Madelung potentials are Ewald sums over point charges at the other nuclei. A higher one binds electrons more tightly, but it leaves out the atom's own charge and the shapes of its neighbours, so it need not follow small shifts. Their energy, E = ½ Σ qV, is -10.08 eV per atom with the Bader charges and -44.03 with the nominal ones.

## Thermal expansion and heat capacity of polymorph S731

The phonons here are calculated in the learned interatomic potential that was used for the structure search.

A harmonic crystal doesn't expand. A real one does because its frequencies change with strain, so that straining it can lower the phonons' free energy at the cost of some elastic energy. Two routes are taken. The first expands to first order about the static structure, which gives every direction. The second finds the least of the free energy over several volumes, which also gives the bulk modulus against temperature, but it keeps the static shape of the cell at each volume. Neither includes the change of frequency that the phonons' own amplitudes bring.

### Polymorph S731

The structure (P1, 40 atoms) was taken from DFT and relaxed again in the learned potential, since phonons need a structure at rest in the forces that are used. Its volume went from 15.336 to 15.683 Å³ per atom, a change of 2.3%, and the furthest that an atom moved within the cell was 0.225 Å. The conventional cell is then a = 9.299, b = 9.431 and c = 9.346 Å, with α = 108.9°, β = 104.4° and γ = 115.0°.

The force constants come from moving each of the 40 atoms of the primitive cell by ±0.02 Å along three axes, in a supercell of 2600 atoms whose shortest repeat is 37.5 Å. On a mesh of 8×8×8 wave vectors, which avoids Γ, the frequencies reach 30.72 THz and average 10.37 THz. As interpolated, the lowest is imaginary, at 0.43i THz, and the 0.01% of the modes that are imaginary or under 0.1 THz are left out of every sum.

The softest interpolated modes were calculated again in supercells that hold their wave vectors, which are given in the conventional cell's reciprocal axes.

| q | Atoms in the supercell | Lowest mode as interpolated (THz) | Calculated directly (THz) |
| --- | --- | --- | --- |
| (2/11, −1/11, −2/11) | 440 | 0.45i | 0.28 |
| (−1/8, 1/8, 1/8) | 320 | 0.38i | 0.19 |

The mesh's modes are spread as follows, per atom of the crystal. Each mode is divided among the elements by their shares of its kinetic energy.

| Frequency (THz) | All | O | K | V | Rb | Ag | Au |
| --- | --- | --- | --- | --- | --- | --- | --- |
| 0.00 to 1.02 | 0.1235 | 0.0289 | 0.0052 | 0.0178 | 0.0068 | 0.0539 | 0.0109 |
| 1.02 to 2.05 | 0.2934 | 0.0932 | 0.0195 | 0.0499 | 0.0175 | 0.0844 | 0.0289 |
| 2.05 to 3.07 | 0.2987 | 0.1178 | 0.0534 | 0.0486 | 0.0221 | 0.0379 | 0.0188 |
| 3.07 to 4.10 | 0.2361 | 0.0997 | 0.0639 | 0.0334 | 0.0131 | 0.0212 | 0.0048 |
| 4.10 to 5.12 | 0.2103 | 0.0906 | 0.0696 | 0.0276 | 0.0105 | 0.0096 | 0.0023 |
| 5.12 to 6.14 | 0.1621 | 0.1101 | 0.0077 | 0.0306 | 0.0034 | 0.0071 | 0.0032 |
| 6.14 to 7.17 | 0.2286 | 0.1754 | 0.0035 | 0.0429 | 0.0010 | 0.0044 | 0.0014 |
| 7.17 to 8.19 | 0.1408 | 0.1021 | 0.0013 | 0.0318 | 0.0003 | 0.0040 | 0.0013 |
| 8.19 to 9.22 | 0.0570 | 0.0460 | 0.0001 | 0.0097 | 0.0000 | 0.0005 | 0.0007 |
| 9.22 to 10.24 | 0.2034 | 0.1690 | 0.0003 | 0.0335 | 0.0001 | 0.0003 | 0.0002 |
| 10.24 to 11.26 | 0.1219 | 0.1033 | 0.0002 | 0.0180 | 0.0001 | 0.0003 | 0.0000 |
| 11.26 to 12.29 | 0.0950 | 0.0783 | 0.0001 | 0.0148 | 0.0000 | 0.0010 | 0.0007 |
| 12.29 to 13.31 | 0.0038 | 0.0032 | 0.0000 | 0.0005 | 0.0000 | 0.0001 | 0.0000 |
| 13.31 to 14.34 | 0.0250 | 0.0199 | 0.0000 | 0.0040 | 0.0000 | 0.0000 | 0.0010 |
| 14.34 to 15.36 | 0.0750 | 0.0398 | 0.0001 | 0.0349 | 0.0000 | 0.0001 | 0.0001 |
| 15.36 to 16.38 | 0.1000 | 0.0450 | 0.0001 | 0.0544 | 0.0000 | 0.0000 | 0.0004 |
| 16.38 to 17.41 | 0.0250 | 0.0103 | 0.0000 | 0.0146 | 0.0000 | 0.0000 | 0.0000 |
| 18.43 to 19.46 | 0.0012 | 0.0010 | 0.0000 | 0.0002 | 0.0000 | 0.0000 | 0.0000 |
| 19.46 to 20.48 | 0.0290 | 0.0234 | 0.0000 | 0.0056 | 0.0000 | 0.0000 | 0.0000 |
| 20.48 to 21.50 | 0.0165 | 0.0132 | 0.0000 | 0.0033 | 0.0000 | 0.0000 | 0.0000 |
| 21.50 to 22.53 | 0.0174 | 0.0137 | 0.0000 | 0.0037 | 0.0000 | 0.0000 | 0.0000 |
| 22.53 to 23.55 | 0.0264 | 0.0205 | 0.0000 | 0.0059 | 0.0000 | 0.0000 | 0.0000 |
| 23.55 to 24.58 | 0.0403 | 0.0306 | 0.0000 | 0.0097 | 0.0000 | 0.0000 | 0.0000 |
| 24.58 to 25.60 | 0.0471 | 0.0360 | 0.0000 | 0.0110 | 0.0000 | 0.0000 | 0.0000 |
| 25.60 to 26.62 | 0.0227 | 0.0176 | 0.0000 | 0.0051 | 0.0000 | 0.0000 | 0.0000 |
| 26.62 to 27.65 | 0.0784 | 0.0630 | 0.0000 | 0.0154 | 0.0000 | 0.0000 | 0.0000 |
| 27.65 to 28.67 | 0.1231 | 0.0970 | 0.0000 | 0.0260 | 0.0000 | 0.0000 | 0.0000 |
| 28.67 to 29.70 | 0.1434 | 0.1114 | 0.0000 | 0.0319 | 0.0000 | 0.0000 | 0.0000 |
| 29.70 to 30.72 | 0.0546 | 0.0397 | 0.0000 | 0.0148 | 0.0000 | 0.0000 | 0.0000 |

#### Heat capacity and entropy

With x = hν/kT, a mode adds k·x²eˣ/(eˣ − 1)² to the heat capacity, k[x/(eˣ − 1) − ln(1 − e⁻ˣ)] to the entropy, and hν/2 + kT ln(1 − e⁻ˣ) to the free energy. These are averaged over the mesh, and given per atom. The mean square frequency is 191.72 THz², which corresponds to a Debye temperature of (h/k)·√(5⟨ν²⟩/3) = 858 K.

| T (K) | Free energy (meV) | Energy (meV) | Entropy (k) | Cv (k) | Cv (J/(g K)) |
| --- | --- | --- | --- | --- | --- |
| 0 | 64.32 | 64.32 | 0.0000 | 0.0000 | 0.0000 |
| 30 | 64.11 | 64.74 | 0.2453 | 0.4149 | 0.0911 |
| 40 | 63.84 | 65.18 | 0.3884 | 0.5859 | 0.1286 |
| 50 | 63.44 | 65.75 | 0.5362 | 0.7419 | 0.1629 |
| 75 | 61.89 | 67.72 | 0.9025 | 1.0744 | 0.2359 |
| 100 | 59.56 | 70.33 | 1.2492 | 1.3385 | 0.2939 |
| 125 | 56.52 | 73.45 | 1.5712 | 1.5478 | 0.3398 |
| 150 | 52.81 | 76.97 | 1.8688 | 1.7157 | 0.3767 |
| 200 | 43.59 | 84.94 | 2.3994 | 1.9710 | 0.4327 |
| 250 | 32.23 | 93.86 | 2.8606 | 2.1612 | 0.4745 |
| 300 | 19.01 | 103.51 | 3.2683 | 2.3097 | 0.5071 |
| 350 | 4.13 | 113.72 | 3.6335 | 2.4273 | 0.5329 |
| 400 | −12.25 | 124.39 | 3.9639 | 2.5208 | 0.5534 |
| 450 | −29.98 | 135.42 | 4.2653 | 2.5954 | 0.5698 |
| 500 | −48.97 | 146.73 | 4.5420 | 2.6553 | 0.5830 |
| 600 | −90.28 | 170.02 | 5.0344 | 2.7433 | 0.6023 |
| 700 | −135.55 | 193.93 | 5.4620 | 2.8027 | 0.6153 |
| 800 | −184.27 | 218.27 | 5.8392 | 2.8442 | 0.6244 |
| 900 | −236.07 | 242.92 | 6.1760 | 2.8742 | 0.6310 |
| 1000 | −290.62 | 267.78 | 6.4800 | 2.8965 | 0.6359 |

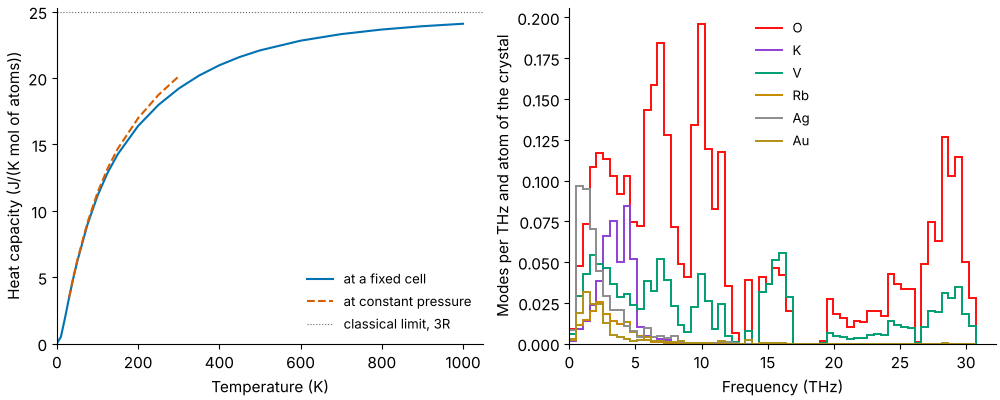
The lattice's heat capacity in S731 (left), and the density of the phonons from which it comes, divided among the elements by their shares of each mode's kinetic energy (right). The curve at constant pressure ends before the strain from warming passes 1.7% in the mean or 3% in one direction.

#### Stiffness

The cell was strained by ±0.6% in each of the six Voigt directions, with shears as engineering strains, and its atoms were relaxed each time. x, y and z are the Cartesian axes in which the conventional cell's unit vectors are a = (−1.000, −0.001, 0.002), b = (0.422, 0.442, −0.792), c = (0.249, −0.968, 0.001). Stresses are in GPa, and positive in tension.

| Strain | xx | yy | zz | yz | xz | xy | Energy (meV/atom) | Largest shift (Å) |
| --- | --- | --- | --- | --- | --- | --- | --- | --- |
| +xx | 0.261 | 0.218 | 0.130 | 0.041 | 0.000 | 0.015 | 0.077 | 0.053 |
| −xx | −0.303 | −0.239 | −0.141 | −0.034 | −0.006 | 0.002 | 0.092 | 0.041 |
| +yy | 0.208 | 0.379 | 0.152 | −0.032 | −0.025 | 0.034 | 0.113 | 0.025 |
| −yy | −0.243 | −0.395 | −0.159 | 0.034 | 0.018 | −0.023 | 0.116 | 0.035 |
| +zz | 0.122 | 0.150 | 0.350 | 0.022 | −0.014 | −0.028 | 0.106 | 0.031 |
| −zz | −0.146 | −0.162 | −0.376 | −0.023 | 0.008 | 0.034 | 0.111 | 0.034 |
| +yz | 0.032 | −0.035 | 0.021 | 0.049 | −0.002 | −0.005 | 0.015 | 0.026 |
| −yz | −0.033 | 0.034 | −0.019 | −0.050 | 0.001 | 0.005 | 0.014 | 0.021 |
| +xz | 0.004 | −0.022 | −0.010 | −0.002 | 0.056 | 0.007 | 0.017 | 0.032 |
| −xz | −0.009 | 0.019 | 0.010 | 0.001 | −0.059 | −0.005 | 0.017 | 0.025 |
| +xy | −0.005 | 0.023 | −0.034 | −0.005 | 0.005 | 0.173 | 0.052 | 0.019 |
| −xy | −0.021 | −0.033 | 0.029 | 0.008 | −0.009 | −0.163 | 0.050 | 0.024 |

Each column of the stiffness is the difference between two such stresses over 0.012. So C₁₁ = (0.261 − (−0.303))/0.012 = 47.0 GPa. Making the matrix symmetric and giving it the relaxed structure's symmetry changes no entry by more than 0.4 GPa.

| C (GPa) | xx | yy | zz | yz | xz | xy |
| --- | --- | --- | --- | --- | --- | --- |
| xx | 47.0 | 37.8 | 22.5 | 5.8 | 0.8 | 1.2 |
| yy | 37.8 | 64.5 | 25.9 | −5.6 | −3.5 | 4.7 |
| zz | 22.5 | 25.9 | 60.5 | 3.6 | −1.7 | −5.2 |
| yz | 5.8 | −5.6 | 3.6 | 8.3 | −0.3 | −1.0 |
| xz | 0.8 | −3.5 | −1.7 | −0.3 | 9.6 | 1.1 |
| xy | 1.2 | 4.7 | −5.2 | −1.0 | 1.1 | 28.1 |

Its least eigenvalue is 2.9 GPa, so it resists every strain. Its inverse is the compliance S, and one over the sum of S's upper left nine entries is the static bulk modulus under even pressure, 34.0 GPa.

#### Grüneisen parameters

The force constants were calculated again in each of the twelve strained cells. A mode with eigenvector e and angular frequency ω then has γᵢ = −⟨e|∂D/∂εᵢ|e⟩/(2ω²) = −∂ln ω/∂εᵢ, where D is the dynamical matrix, and its volume parameter is the mean of γ along x, y and z. The optical modes at Γ are these. Modes within 0.005 THz share their mean. No separate long-range electric term is added to the phonons, so the splitting of longitudinal from transverse optical modes is missing at Γ and rough near it.

| Mode | THz | Mostly | γ xx | γ yy | γ zz | γ volume |
| --- | --- | --- | --- | --- | --- | --- |
| 4 | 0.66 | Ag 44% | −3.06 | −1.52 | −10.65 | −5.08 |
| 5 | 0.87 | Ag 57% | −1.56 | −5.39 | 0.22 | −2.24 |
| 6 | 0.94 | Ag 28% | 2.00 | 0.49 | −1.24 | 0.42 |
| 7 | 0.99 | Ag 51% | −0.34 | −5.70 | −2.32 | −2.79 |
| 8 | 1.07 | Ag 69% | 7.22 | 7.35 | 16.45 | 10.34 |
| 9 | 1.27 | Ag 52% | 1.64 | 4.54 | 3.47 | 3.22 |
| 10 | 1.46 | Ag 40% | 0.85 | −0.08 | −0.78 | 0.00 |
| 11 | 1.48 | O 38% | 2.18 | −0.09 | 3.32 | 1.80 |
| 12 | 1.53 | O 38% | 0.86 | 1.75 | 5.60 | 2.74 |
| 13 | 1.64 | O 44% | 1.92 | 0.84 | 0.29 | 1.02 |
| 14 | 1.73 | O 31% | 1.02 | −0.29 | −0.98 | −0.08 |
| 15 | 1.85 | O 44% | 1.11 | 0.19 | 0.69 | 0.66 |
| 16 | 1.93 | O 41% | 1.25 | 1.09 | 0.67 | 1.01 |
| 17 | 2.01 | O 45% | 1.60 | 0.09 | −0.14 | 0.52 |
| 18 | 2.11 | Rb 34% | 1.79 | 0.88 | 1.18 | 1.28 |
| 19 | 2.15 | O 40% | 1.80 | 0.73 | 1.04 | 1.19 |
| 20 | 2.26 | O 54% | 1.58 | 0.41 | 2.29 | 1.43 |
| 21 | 2.36 | O 42% | 0.04 | 0.87 | 1.12 | 0.68 |
| 22 | 2.50 | K 27% | 2.94 | 2.70 | 2.92 | 2.85 |
| 23 | 2.56 | O 38% | 2.12 | 0.40 | 1.43 | 1.31 |
| 24 | 2.57 | O 35% | 2.86 | 1.29 | 2.32 | 2.16 |
| 25 | 2.67 | O 39% | 3.19 | 2.48 | 2.09 | 2.59 |
| 26 | 2.77 | O 55% | 0.02 | 0.21 | 3.45 | 1.22 |
| 27 | 2.88 | K 35% | 2.24 | 2.42 | 2.97 | 2.55 |
| 28 | 2.96 | O 46% | 1.18 | 0.70 | 2.34 | 1.41 |
| 29 | 3.04 | O 35% | 1.52 | 1.33 | 2.97 | 1.94 |
| 30 | 3.09 | O 44% | 1.74 | 0.49 | 2.09 | 1.44 |
| 31 | 3.18 | O 46% | 1.59 | 1.58 | 3.25 | 2.14 |
| 32 | 3.25 | O 47% | 0.37 | 1.31 | 3.05 | 1.58 |
| 33 | 3.29 | K 43% | 1.75 | 0.99 | 2.97 | 1.90 |
| 34 | 3.38 | K 44% | −0.32 | 0.93 | 4.10 | 1.57 |
| 35 | 3.57 | O 48% | 2.27 | 1.42 | 1.45 | 1.71 |
| 36 | 3.85 | O 34% | 1.02 | 1.07 | 3.26 | 1.78 |
| 37 | 3.91 | O 38% | 1.41 | 1.25 | 2.31 | 1.66 |
| 38 | 4.01 | O 50% | 2.25 | 1.30 | 1.90 | 1.82 |
| 39 | 4.12 | K 42% | 2.94 | 2.08 | 2.27 | 2.43 |
| 40 | 4.20 | O 53% | 2.15 | 1.47 | 1.24 | 1.62 |
| 41 | 4.27 | K 47% | 3.10 | 2.25 | 1.42 | 2.25 |
| 42 | 4.50 | K 65% | 0.47 | 2.98 | 4.47 | 2.64 |
| 43 | 4.54 | O 49% | 0.69 | 0.96 | 3.13 | 1.59 |
| 44 | 4.66 | K 45% | 2.13 | 1.06 | 1.38 | 1.53 |
| 45 | 4.91 | K 57% | 3.12 | 2.40 | 1.01 | 2.18 |
| 46 | 5.14 | O 71% | 0.69 | 1.16 | 1.20 | 1.02 |
| 47 | 5.25 | O 54% | 1.18 | 1.29 | 1.71 | 1.39 |
| 48 | 5.46 | O 66% | 0.52 | 0.43 | 0.90 | 0.62 |
| 49 | 5.65 | O 64% | 0.36 | 0.48 | 0.23 | 0.36 |
| 50 | 5.69 | O 77% | 0.12 | 0.36 | 0.32 | 0.27 |
| 51 | 5.79 | O 68% | 0.79 | 1.38 | 0.01 | 0.73 |
| 52 | 6.00 | O 81% | 0.61 | 0.02 | 0.32 | 0.32 |
| 53 | 6.03 | O 78% | 0.73 | 0.33 | 0.24 | 0.43 |
| 54 | 6.28 | O 84% | 0.22 | 0.23 | −0.05 | 0.14 |
| 55 | 6.39 | O 78% | 0.56 | 0.41 | 0.25 | 0.40 |
| 56 | 6.55 | O 81% | 0.64 | 0.27 | 0.45 | 0.45 |
| 57 | 6.60 | O 73% | 1.26 | 0.49 | 0.59 | 0.78 |
| 58 | 6.73 | O 66% | 0.88 | 0.55 | 0.08 | 0.50 |
| 59 | 6.78 | O 80% | 1.10 | 0.74 | 0.45 | 0.76 |
| 60 | 6.93 | O 74% | 0.38 | 0.10 | 0.56 | 0.35 |
| 61 | 7.05 | O 75% | 0.48 | 0.71 | 0.34 | 0.51 |
| 62 | 7.07 | O 79% | 0.95 | 0.27 | 0.48 | 0.57 |
| 63 | 7.28 | O 63% | 0.07 | 0.15 | 0.40 | 0.21 |
| 64 | 7.39 | O 82% | 0.02 | 0.50 | 0.77 | 0.43 |
| 65 | 7.50 | O 69% | 0.55 | 0.66 | 0.32 | 0.51 |
| 66 | 7.71 | O 84% | 0.69 | 0.26 | 0.33 | 0.43 |
| 67 | 7.77 | O 74% | 0.33 | 0.29 | 0.05 | 0.22 |
| 68 | 7.93 | O 69% | 0.08 | 0.33 | 0.22 | 0.21 |
| 69 | 8.25 | O 67% | 0.03 | 0.02 | 0.57 | 0.21 |
| 70 | 8.65 | O 84% | 0.36 | −0.03 | −0.02 | 0.10 |
| 71 | 9.25 | O 87% | 0.08 | −0.34 | −0.01 | −0.09 |
| 72 | 9.49 | O 86% | 0.17 | 0.15 | 0.10 | 0.14 |
| 73 | 9.52 | O 83% | −0.22 | −0.17 | 0.06 | −0.11 |
| 74 | 9.71 | O 85% | −0.16 | −0.19 | 0.16 | −0.06 |
| 75 | 9.87 | O 85% | 0.29 | 0.11 | 0.10 | 0.17 |
| 76 | 9.92 | O 78% | 0.10 | −0.14 | 0.16 | 0.04 |
| 77 | 10.09 | O 79% | −0.16 | −0.07 | 0.02 | −0.07 |
| 78 | 10.27 | O 79% | −0.17 | −0.12 | 0.19 | −0.03 |
| 79 | 10.29 | O 82% | 0.07 | −0.11 | 0.18 | 0.05 |
| 80 | 10.36 | O 84% | −0.04 | −0.08 | −0.08 | −0.07 |
| 81 | 10.48 | O 82% | −0.07 | 0.07 | 0.30 | 0.10 |
| 82 | 10.79 | O 90% | −0.09 | 0.13 | 0.36 | 0.13 |
| 83 | 10.98 | O 90% | 0.22 | 0.32 | 0.42 | 0.32 |
| 84 | 11.32 | O 87% | 0.39 | 0.43 | 0.38 | 0.40 |
| 85 | 11.43 | O 75% | 0.52 | 0.29 | 0.13 | 0.31 |
| 86 | 11.66 | O 81% | 0.63 | 0.48 | 0.03 | 0.38 |
| 87 | 12.19 | O 86% | −0.40 | 0.03 | 0.85 | 0.16 |
| 88 | 13.35 | O 79% | −0.28 | 0.29 | −0.41 | −0.14 |
| 89 | 14.40 | O 59% | 0.59 | 0.58 | −0.20 | 0.33 |
| 90 | 14.89 | V 54% | 0.45 | 0.60 | 0.07 | 0.37 |
| 91 | 15.01 | O 53% | 0.48 | 0.77 | 0.21 | 0.49 |
| 92 | 15.43 | V 55% | 0.35 | 0.51 | 0.13 | 0.33 |
| 93 | 15.55 | O 50% | 0.49 | 0.81 | 0.29 | 0.53 |
| 94 | 16.09 | V 52% | 0.25 | 0.51 | 0.22 | 0.33 |
| 95 | 16.23 | V 56% | 0.45 | 0.68 | 0.25 | 0.46 |
| 96 | 16.55 | V 62% | 0.51 | 0.48 | 0.14 | 0.38 |
| 97 | 19.47 | O 81% | 0.56 | 0.78 | 0.36 | 0.57 |
| 98 | 19.58 | O 80% | 0.36 | 0.68 | 0.31 | 0.45 |
| 99 | 23.09 | O 77% | 0.29 | 0.61 | 0.26 | 0.39 |
| 100 | 23.32 | O 78% | 0.26 | 0.60 | 0.13 | 0.33 |
| 101 | 24.06 | O 77% | 0.08 | 0.43 | 0.10 | 0.20 |
| 102 | 24.32 | O 78% | 0.57 | 0.52 | 0.03 | 0.37 |
| 103 | 25.03 | O 78% | 0.14 | 0.43 | 0.25 | 0.27 |
| 104 | 25.43 | O 74% | 0.24 | 0.52 | 0.20 | 0.32 |
| 105 | 26.57 | O 83% | 0.26 | 0.32 | 0.16 | 0.24 |
| 106 | 27.12 | O 85% | 0.40 | 0.34 | 0.30 | 0.35 |
| 107 | 27.15 | O 73% | 0.22 | 0.23 | 0.22 | 0.22 |
| 108 | 27.54 | O 71% | 0.14 | 0.24 | 0.27 | 0.22 |
| 109 | 27.95 | O 78% | 0.20 | 0.24 | 0.28 | 0.24 |
| 110 | 28.32 | O 83% | 0.10 | 0.22 | 0.27 | 0.20 |
| 111 | 28.50 | O 78% | 0.03 | 0.16 | 0.10 | 0.10 |
| 112 | 28.61 | O 83% | 0.14 | 0.26 | 0.24 | 0.21 |
| 113 | 28.81 | O 80% | 0.08 | 0.15 | 0.19 | 0.14 |
| 114 | 28.94 | O 77% | 0.11 | 0.16 | 0.20 | 0.16 |
| 115 | 28.97 | O 77% | 0.00 | 0.07 | 0.08 | 0.05 |
| 116 | 29.24 | O 77% | −0.02 | 0.05 | 0.10 | 0.04 |
| 117 | 29.42 | O 77% | 0.15 | 0.20 | 0.24 | 0.20 |
| 118 | 29.46 | O 77% | 0.15 | 0.17 | 0.15 | 0.15 |
| 119 | 29.83 | O 73% | 0.10 | 0.11 | 0.09 | 0.10 |
| 120 | 29.88 | O 74% | 0.11 | 0.08 | 0.20 | 0.13 |

Over the whole mesh, with the branches numbered by frequency at each wave vector:

| Branch | Range (THz) | Mean γ | Its standard deviation | Heat capacity at 300 K (k) | Mostly |
| --- | --- | --- | --- | --- | --- |
| 1 | 0.43i to 0.73 | −3.90 | 5.02 | 0.984 | Ag 35% |
| 2 | 0.17 to 0.84 | −0.80 | 3.23 | 0.999 | Ag 39% |
| 3 | 0.45 to 0.93 | −1.83 | 2.55 | 0.999 | Ag 47% |
| 4 | 0.66 to 1.06 | −0.16 | 2.98 | 0.998 | Ag 50% |
| 5 | 0.86 to 1.09 | 1.01 | 3.40 | 0.998 | Ag 46% |
| 6 | 0.94 to 1.17 | 2.39 | 2.50 | 0.998 | Ag 39% |
| 7 | 1.01 to 1.25 | 1.69 | 1.83 | 0.997 | Ag 38% |
| 8 | 1.09 to 1.32 | 2.84 | 1.81 | 0.997 | Ag 37% |
| 9 | 1.23 to 1.44 | 2.30 | 2.05 | 0.996 | Ag 35% |
| 10 | 1.33 to 1.56 | 1.41 | 1.13 | 0.996 | O 31% |
| 11 | 1.43 to 1.67 | 1.34 | 0.76 | 0.995 | O 33% |
| 12 | 1.51 to 1.75 | 1.01 | 0.54 | 0.994 | O 35% |
| 13 | 1.59 to 1.83 | 1.05 | 0.50 | 0.994 | O 35% |
| 14 | 1.68 to 1.90 | 0.97 | 0.48 | 0.993 | O 36% |
| 15 | 1.78 to 2.00 | 1.01 | 0.41 | 0.992 | O 36% |
| 16 | 1.84 to 2.04 | 1.08 | 0.44 | 0.992 | O 38% |
| 17 | 1.92 to 2.13 | 1.12 | 0.44 | 0.991 | O 39% |
| 18 | 2.02 to 2.21 | 1.09 | 0.42 | 0.990 | O 38% |
| 19 | 2.09 to 2.33 | 1.03 | 0.48 | 0.990 | O 39% |
| 20 | 2.18 to 2.41 | 1.24 | 0.46 | 0.989 | O 40% |
| 21 | 2.27 to 2.49 | 1.39 | 0.45 | 0.988 | O 39% |
| 22 | 2.35 to 2.57 | 1.54 | 0.43 | 0.987 | O 39% |
| 23 | 2.44 to 2.66 | 1.69 | 0.48 | 0.986 | O 39% |
| 24 | 2.52 to 2.73 | 1.87 | 0.51 | 0.985 | O 40% |
| 25 | 2.63 to 2.84 | 1.84 | 0.44 | 0.985 | O 39% |
| 26 | 2.73 to 2.91 | 1.85 | 0.44 | 0.983 | O 41% |
| 27 | 2.80 to 3.00 | 1.78 | 0.36 | 0.982 | O 39% |
| 28 | 2.90 to 3.07 | 1.78 | 0.38 | 0.981 | O 40% |
| 29 | 2.99 to 3.16 | 1.84 | 0.34 | 0.980 | O 39% |
| 30 | 3.05 to 3.26 | 1.89 | 0.38 | 0.979 | O 38% |
| 31 | 3.14 to 3.36 | 1.70 | 0.35 | 0.978 | O 38% |
| 32 | 3.21 to 3.48 | 1.60 | 0.25 | 0.977 | O 40% |
| 33 | 3.29 to 3.60 | 1.73 | 0.23 | 0.975 | O 45% |
| 34 | 3.39 to 3.70 | 1.76 | 0.24 | 0.974 | O 43% |
| 35 | 3.54 to 3.82 | 1.63 | 0.20 | 0.972 | O 45% |
| 36 | 3.68 to 3.89 | 1.55 | 0.26 | 0.970 | O 44% |
| 37 | 3.79 to 3.99 | 1.69 | 0.26 | 0.968 | O 44% |
| 38 | 3.89 to 4.11 | 1.73 | 0.32 | 0.967 | O 45% |
| 39 | 4.07 to 4.21 | 1.93 | 0.35 | 0.964 | O 43% |
| 40 | 4.13 to 4.33 | 2.04 | 0.33 | 0.963 | O 41% |
| 41 | 4.22 to 4.44 | 1.85 | 0.34 | 0.961 | O 43% |
| 42 | 4.28 to 4.52 | 1.78 | 0.30 | 0.959 | O 44% |
| 43 | 4.38 to 4.63 | 1.72 | 0.26 | 0.957 | K 41% |
| 44 | 4.46 to 4.86 | 1.53 | 0.19 | 0.954 | O 43% |
| 45 | 4.68 to 5.03 | 1.70 | 0.26 | 0.951 | O 40% |
| 46 | 4.82 to 5.15 | 1.52 | 0.22 | 0.949 | O 51% |
| 47 | 4.90 to 5.30 | 1.45 | 0.27 | 0.946 | O 56% |
| 48 | 5.05 to 5.63 | 1.02 | 0.46 | 0.942 | O 61% |
| 49 | 5.22 to 5.80 | 1.07 | 0.44 | 0.938 | O 66% |
| 50 | 5.57 to 5.87 | 0.62 | 0.17 | 0.933 | O 63% |
| 51 | 5.72 to 6.01 | 0.35 | 0.15 | 0.929 | O 71% |
| 52 | 5.88 to 6.05 | 0.46 | 0.15 | 0.927 | O 70% |
| 53 | 5.96 to 6.17 | 0.44 | 0.14 | 0.925 | O 79% |
| 54 | 6.13 to 6.35 | 0.30 | 0.09 | 0.921 | O 80% |
| 55 | 6.31 to 6.45 | 0.34 | 0.10 | 0.918 | O 80% |
| 56 | 6.39 to 6.58 | 0.40 | 0.12 | 0.915 | O 79% |
| 57 | 6.51 to 6.67 | 0.40 | 0.11 | 0.912 | O 76% |
| 58 | 6.59 to 6.80 | 0.49 | 0.10 | 0.910 | O 77% |
| 59 | 6.73 to 6.89 | 0.50 | 0.11 | 0.907 | O 76% |
| 60 | 6.83 to 6.97 | 0.54 | 0.13 | 0.905 | O 74% |
| 61 | 6.90 to 7.05 | 0.57 | 0.13 | 0.902 | O 73% |
| 62 | 7.02 to 7.15 | 0.46 | 0.08 | 0.900 | O 75% |
| 63 | 7.13 to 7.29 | 0.40 | 0.13 | 0.896 | O 74% |
| 64 | 7.19 to 7.42 | 0.45 | 0.14 | 0.893 | O 75% |
| 65 | 7.28 to 7.64 | 0.42 | 0.15 | 0.889 | O 72% |
| 66 | 7.52 to 7.75 | 0.33 | 0.05 | 0.884 | O 74% |
| 67 | 7.74 to 7.85 | 0.45 | 0.07 | 0.880 | O 68% |
| 68 | 7.87 to 8.27 | 0.11 | 0.08 | 0.870 | O 74% |
| 69 | 8.10 to 9.02 | 0.20 | 0.04 | 0.857 | O 79% |
| 70 | 8.38 to 9.15 | 0.14 | 0.07 | 0.850 | O 83% |
| 71 | 9.19 to 9.38 | −0.04 | 0.06 | 0.835 | O 85% |
| 72 | 9.33 to 9.53 | 0.09 | 0.11 | 0.830 | O 87% |
| 73 | 9.40 to 9.61 | 0.06 | 0.09 | 0.827 | O 84% |
| 74 | 9.64 to 9.84 | −0.02 | 0.06 | 0.820 | O 83% |
| 75 | 9.73 to 9.92 | 0.02 | 0.07 | 0.817 | O 82% |
| 76 | 9.88 to 10.05 | 0.05 | 0.08 | 0.813 | O 82% |
| 77 | 9.99 to 10.14 | 0.02 | 0.07 | 0.810 | O 81% |
| 78 | 10.10 to 10.26 | −0.01 | 0.04 | 0.806 | O 81% |
| 79 | 10.16 to 10.35 | −0.03 | 0.05 | 0.802 | O 81% |
| 80 | 10.30 to 10.50 | −0.06 | 0.07 | 0.799 | O 82% |
| 81 | 10.39 to 10.57 | −0.01 | 0.05 | 0.796 | O 81% |
| 82 | 10.69 to 10.91 | 0.23 | 0.03 | 0.784 | O 90% |
| 83 | 10.95 to 11.05 | 0.23 | 0.04 | 0.778 | O 89% |
| 84 | 11.26 to 11.39 | 0.39 | 0.03 | 0.767 | O 85% |
| 85 | 11.39 to 11.55 | 0.30 | 0.04 | 0.761 | O 77% |
| 86 | 11.55 to 11.68 | 0.42 | 0.03 | 0.755 | O 83% |
| 87 | 12.19 to 12.34 | 0.18 | 0.02 | 0.733 | O 85% |
| 88 | 13.35 to 13.44 | −0.12 | 0.01 | 0.692 | O 80% |
| 89 | 14.40 to 14.61 | 0.34 | 0.01 | 0.651 | O 57% |
| 90 | 14.73 to 15.01 | 0.44 | 0.06 | 0.637 | O 52% |
| 91 | 15.01 to 15.28 | 0.48 | 0.04 | 0.626 | O 50% |
| 92 | 15.39 to 15.48 | 0.39 | 0.05 | 0.616 | V 55% |
| 93 | 15.48 to 15.62 | 0.46 | 0.06 | 0.612 | O 50% |
| 94 | 15.98 to 16.09 | 0.32 | 0.01 | 0.593 | V 52% |
| 95 | 16.20 to 16.27 | 0.46 | 0.02 | 0.586 | V 61% |
| 96 | 16.43 to 16.56 | 0.36 | 0.01 | 0.578 | V 59% |
| 97 | 19.40 to 21.19 | 0.47 | 0.07 | 0.450 | O 81% |
| 98 | 19.51 to 22.49 | 0.41 | 0.04 | 0.434 | O 80% |
| 99 | 21.58 to 23.33 | 0.33 | 0.03 | 0.375 | O 78% |
| 100 | 22.02 to 24.20 | 0.31 | 0.03 | 0.350 | O 77% |
| 101 | 23.96 to 24.56 | 0.30 | 0.04 | 0.326 | O 76% |
| 102 | 24.33 to 25.17 | 0.33 | 0.03 | 0.313 | O 76% |
| 103 | 24.80 to 25.71 | 0.27 | 0.04 | 0.298 | O 77% |
| 104 | 25.45 to 26.12 | 0.33 | 0.03 | 0.285 | O 77% |
| 105 | 26.59 to 27.07 | 0.26 | 0.02 | 0.259 | O 83% |
| 106 | 27.08 to 27.28 | 0.31 | 0.03 | 0.251 | O 82% |
| 107 | 27.16 to 27.74 | 0.26 | 0.02 | 0.245 | O 78% |
| 108 | 27.52 to 27.90 | 0.22 | 0.01 | 0.238 | O 75% |
| 109 | 27.86 to 28.30 | 0.21 | 0.02 | 0.232 | O 76% |
| 110 | 28.24 to 28.44 | 0.20 | 0.01 | 0.226 | O 82% |
| 111 | 28.36 to 28.57 | 0.17 | 0.03 | 0.222 | O 78% |
| 112 | 28.53 to 28.69 | 0.17 | 0.03 | 0.220 | O 81% |
| 113 | 28.63 to 28.95 | 0.14 | 0.02 | 0.217 | O 79% |
| 114 | 28.84 to 29.16 | 0.09 | 0.04 | 0.212 | O 78% |
| 115 | 28.97 to 29.30 | 0.10 | 0.04 | 0.210 | O 79% |
| 116 | 29.19 to 29.40 | 0.13 | 0.02 | 0.206 | O 78% |
| 117 | 29.37 to 29.54 | 0.14 | 0.02 | 0.203 | O 78% |
| 118 | 29.47 to 29.79 | 0.13 | 0.03 | 0.200 | O 75% |
| 119 | 29.71 to 30.05 | 0.10 | 0.03 | 0.196 | O 74% |
| 120 | 29.87 to 30.72 | 0.17 | 0.01 | 0.186 | O 72% |

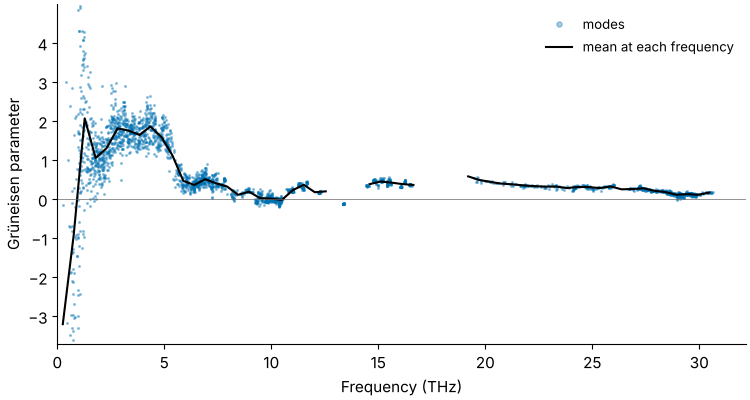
The volume Grüneisen parameters of 2,500 modes of S731 picked at random from the mesh, of which 34 lie outside the plot. A positive one softens as the crystal swells. Modes with a negative one hold 9.9% of the heat capacity at 300 K.

#### Expansion to first order

Warming at a fixed cell builds up a thermal pressure, positive in compression, whose slope with temperature is Σ c·γᵢ/V over the modes, where c is a mode's heat capacity. Letting the cell yield turns that into α = S·Σ c·γ/V. At 300 K, Cv = 2.3097 k per atom and V = 15.683 Å³ per atom, so Cv/V = 2.0333 MPa/K.

| Direction | γ, weighted by heat capacity | Thermal pressure's slope (MPa/K) | α (10⁻⁶/K) |
| --- | --- | --- | --- |
| xx | 0.915 | 1.860 | 71.01 |
| yy | 0.583 | 1.186 | −36.31 |
| zz | 0.944 | 1.920 | 26.68 |
| yz | −0.140 | −0.284 | −122.93 |
| xz | 0.483 | 0.982 | 89.60 |
| xy | −0.651 | −1.324 | −46.73 |

The first three add up to a volume coefficient of 61.4×10⁻⁶/K, and the shears are engineering strains. The tensor's principal values are −74.0, 17.2, 118.2×10⁻⁶/K. Zero-point motion alone swells the static cell by 0.75% in volume. The heat capacity at constant pressure adds T·V·α·C·α, which is 0.1108 k per atom at 300 K.

| T (K) | γ = αBV/Cv | α along a (10⁻⁶/K) | along b | along c | α volume | Volume over the static one (%) | Cp (J/(K mol of atoms)) |
| --- | --- | --- | --- | --- | --- | --- | --- |
| 30 | 1.293 | 15.48 | −20.45 | 4.73 | 13.88 | 0.754 | 3.477 |
| 40 | 1.475 | 27.01 | −11.01 | −1.21 | 22.37 | 0.772 | 4.921 |
| 50 | 1.532 | 36.09 | −3.02 | −5.79 | 29.43 | 0.798 | 6.244 |
| 75 | 1.489 | 50.77 | 9.98 | −12.60 | 41.42 | 0.888 | 9.086 |
| 100 | 1.392 | 58.68 | 16.77 | −15.83 | 48.21 | 1.001 | 11.368 |
| 125 | 1.306 | 63.22 | 20.53 | −17.41 | 52.31 | 1.127 | 13.195 |
| 150 | 1.238 | 65.96 | 22.75 | −18.17 | 54.98 | 1.261 | 14.679 |
| 200 | 1.141 | 68.86 | 25.06 | −18.61 | 58.22 | 1.545 | 16.974 |
| 250 | 1.075 | 70.19 | 26.11 | −18.47 | 60.12 | 1.842 | 18.723 |
| 300 | 1.027 | 70.85 | 26.66 | −18.18 | 61.38 | 2.145 | 20.125 |

Under 30 K the mesh is too coarse for the few modes that count. By 350 K the strain from warming has passed 1.7% in the mean or 3% in one direction, and a theory of first order gives no value.

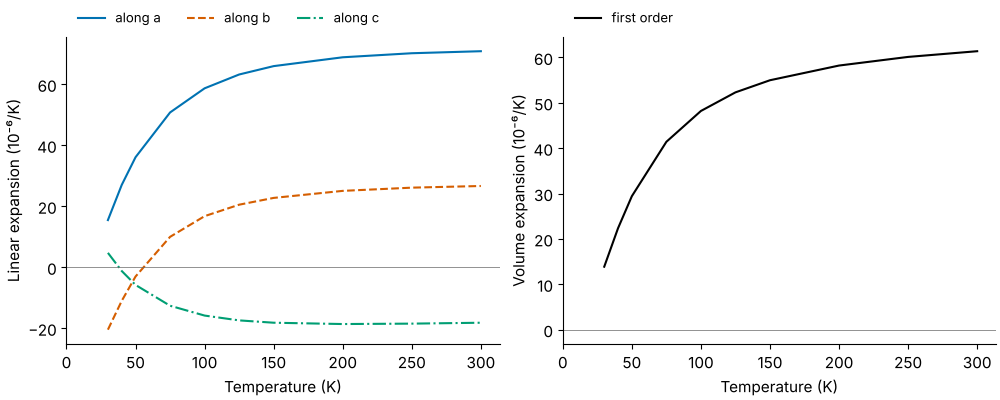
The coefficients of thermal expansion of S731, along the conventional cell's axes to first order (left) and of its volume (right). The first-order curves end before the strain from warming passes 1.7% in the mean or 3% in one direction.

#### The quasi-harmonic approximation over volume

At each of these volumes the cell's shape and the atoms were relaxed in the static potential, and the phonons were calculated again. Energies are in meV per atom, the static one being measured from the static minimum.

| Change (%) | Volume (Å³/atom) | Static energy | Static pressure (GPa) | Lowest mode (THz) | Mean (THz) | Phonons' free energy at 0 K | 300 K | 600 K | 900 K | In the fit |
| --- | --- | --- | --- | --- | --- | --- | --- | --- | --- | --- |
| −3.5 | 15.134 | 1.96 | 1.165 | 0.36i | 10.490 | 65.07 | 21.61 | −85.32 | −228.70 | no |
| −2.0 | 15.370 | 0.61 | 0.660 | 0.36i | 10.443 | 64.78 | 20.50 | −87.43 | −231.84 | no |
| −1.0 | 15.526 | 0.18 | 0.344 | 0.45i | 10.391 | 64.46 | 18.96 | −90.22 | −235.78 | no |
| 0.0 | 15.683 | 0.00 | 0.000 | 0.43i | 10.369 | 64.32 | 19.01 | −90.30 | −236.09 | no |
| 1.0 | 15.840 | 0.14 | −0.293 | 0.45i | 10.326 | 64.05 | 17.94 | −92.35 | −239.16 | no |
| 2.0 | 15.997 | 0.58 | −0.598 | 0.45i | 10.290 | 63.83 | 17.43 | −93.30 | −240.55 | no |
| 3.5 | 16.232 | 1.79 | −1.042 | 0.45i | 10.232 | 63.48 | 16.36 | −95.31 | −243.51 | no |
| 5.0 | 16.467 | 3.10 | −1.305 | 0.43i | 10.212 | 63.35 | 16.20 | −95.58 | −243.91 | no |
| 7.0 | 16.781 | 6.16 | −1.800 | 0.41i | 10.154 | 62.99 | 15.14 | −97.54 | −246.80 | no |
| 9.5 | 17.173 | 11.17 | −2.257 | 0.41i | 10.106 | 62.69 | 14.20 | −99.29 | −249.38 | no |

Modes that are imaginary or under 0.1 THz are left out of the sums, and take their entropy with them. So the fit uses the longest run of volumes round the static one in which a real lowest mode keeps a third of its frequency, the share that is left out changes by under 0.05%, the cell relaxed, and the results lie on smooth curves.

Fewer than five volumes remain, or the least free energy lies outside them even at 0 K, so this route gives no value.

#### Error bars

The first-order calculation was repeated with a supercell of 1200 atoms, a mesh of 6×6×6 and strains of ±1.0%. Its lowest mode is 0.64i THz. At 300 K the two runs give the following.

| Run | α along a (10⁻⁶/K) | along b | along c | α volume | γ = αBV/Cv | Static B (GPa) | Cp (J/(K mol of atoms)) | Entropy (J/(K mol of atoms)) |
| --- | --- | --- | --- | --- | --- | --- | --- | --- |
| Main | 70.85 | 26.66 | −18.18 | 61.38 | 1.03 | 34.02 | 20.12 | 27.17 |
| Repeated | 129.21 | 57.72 | −55.62 | 70.15 | 1.15 | 33.26 | 20.40 | 27.12 |

The potential was tested against r²SCAN+rVV10 in a cell of 40 atoms of S731, at rest and with every atom moved at random by about 0.06 Å along each axis, one way and then the opposite way. The part of the forces that changes sign is harmonic, and the part that keeps its sign is anharmonic.

| Part | DFT's rms force (eV/Å) | The potential's over DFT's, by least squares | Rms miss |
| --- | --- | --- | --- |
| Harmonic | 1.6731 | 1.01 | 2% |
| Anharmonic | 0.3080 | 1.00 | 2% |

Scaling each set of constants to match DFT gives a further row. The expansion goes as the cubic constants over the square of the harmonic ones, γ as their plain ratio, B as the harmonic ones, and the entropy as −1.5R times their logarithm.

| Value | Source | Arithmetic | Change |
| --- | --- | --- | --- |
| Volume expansion, first order (10⁻⁶/K) | supercell, mesh and strain | 70.15 − 61.38 | 8.77 |
| Volume expansion, first order (10⁻⁶/K) | the potential against DFT | 61.38 × (1.01²/1.00 − 1) | 1.23 |
| Grüneisen parameter, αBV/Cv | supercell, mesh and strain | 1.15 − 1.03 | 0.12 |
| Grüneisen parameter, αBV/Cv | the potential against DFT | 1.03 × (1.01/1.00 − 1) | 0.01 |
| Cp (J/(K mol of atoms)) | supercell, mesh and strain | 20.40 − 20.12 | 0.28 |
| Cp (J/(K mol of atoms)) | the expansion's bar | 2 × 8.86/209.33 × 0.92, which is Cp − Cv; 209.33 is the sum of the principal expansions without their signs | 0.08 |
| Vibrational entropy (J/(K mol of atoms)) | supercell, mesh and strain | 27.12 − 27.17 | −0.05 |
| Vibrational entropy (J/(K mol of atoms)) | the potential against DFT | 1.5R × ln 1.01 | 0.12 |
| Static bulk modulus (GPa) | supercell, mesh and strain | 33.26 − 34.02 | −0.76 |
| Static bulk modulus (GPa) | the potential against DFT | 34.02 × (1/1.01 − 1) | −0.34 |

A value's bar is the root of the sum of the squares of its changes, and at least one in the last place that is printed.

### The polymorph's values

| At 300 K | Value | Error bar | The bar covers |
| --- | --- | --- | --- |
| Volume expansion, first order (10⁻⁶/K) | 61.4 | ±8.9 | supercell, mesh and strain; the potential against DFT |
| Grüneisen parameter, αBV/Cv | 1.03 | ±0.12 | supercell, mesh and strain; the potential against DFT |
| Cp (J/(K mol of atoms)) | 20.12 | ±0.29 | supercell, mesh and strain; the expansion's bar |
| Vibrational entropy (J/(K mol of atoms)) | 27.17 | ±0.13 | supercell, mesh and strain; the potential against DFT |
| Static bulk modulus (GPa) | 34.0 | ±0.8 | supercell, mesh and strain; the potential against DFT |
| Cp (J/(g K)) | 0.531 | ±0.008 | supercell, mesh and strain; the expansion's bar |
| Debye temperature of the hot limit, from the mean square frequency (K) | 858 | not calculated | nothing |

The linear expansion of S731 at 300 K, to first order and in 10⁻⁶/K, is:

| Run | Along a | Along b | Along c | Least principal value | Middle | Greatest |
| --- | --- | --- | --- | --- | --- | --- |
| Main | 70.9 | 26.7 | −18.2 | −74.0 | 17.2 | 118.2 |
| Repeated with other settings | 129.2 | 57.7 | −55.6 | −144.2 | 57.5 | 156.8 |

As a test, six supercells were drawn from the harmonic phonons' own distribution of displacements, with zero-point motion. This is the rms force that the harmonic constants miss in them, as a share of the whole, at the first of 100, 300 and 600 K where it passes 40%. The test's supercell is smaller than the phonons', and has harmonic constants of its own. A large share need not shift an element's mean frequency much.

| T (K) | All atoms of S731 | O | K | V | Rb | Ag | Au |
| --- | --- | --- | --- | --- | --- | --- | --- |
| 300 | 40% | 46% | 64% | 31% | 60% | 61% | 37% |

No bar covers anharmonicity beyond the quasi-harmonic level or the functional's error. The test against DFT enters only as overall ratios of the forces in a fixed cell, and strains nothing, so the potential's error can be far over these bars, most of all in the bulk modulus. For S731 the route over volume gave too little to compare with, so the expansion's bar lacks the two theories' difference, which may be its largest part. With the force constants interpolated between the supercell's own wave vectors, S731 has imaginary modes down to 0.45i THz, which are left out of any sum that meets them. At q = (2/11, −1/11, −2/11) in the conventional cell's reciprocal axes, interpolation gives 0.45i THz, and a supercell that holds that wave vector gives 0.28 THz. So that mode is an artefact of the interpolation. False softness tends to overstate the atoms' thermal motion, and makes other values that hang on the lowest modes less sure. In S731 40% of the rms force at 300 K isn't harmonic, so its values at that temperature and above are rough. No separate long-range electric term is added to the phonons, so the splitting of longitudinal from transverse optical modes is missing at Γ and rough near it. Values above room temperature assume that the phase survives.

Relaxed in the learned potential, S731 has the same structure as S751, with no atom over 0.01 Å from its counterpart. So these values are that one structure's, and can't tell those polymorphs apart.

## Thermal conductivity of the lattice of polymorph S731

The phonons here are calculated in the learned interatomic potential that was used for the structure search.

Phonons carry heat in two ways. Each mode travels as a particle until it is scattered, which gives κ = Σ c·v·v·τ/V from its heat capacity c, group velocity v and lifetime τ. Where branches lie closer together than their widths, heat also passes between them like a wave. That second part, the coherence, comes from the terms of the Green–Kubo formula that join two different branches at one wave vector, each weighted by a Lorentzian of their difference in frequency with the sum of their widths. It is negligible in simple crystals, but its share grows with temperature, and it can dominate in large or soft cells. Both need the modes' widths, and so the cubic part of the energy.

### Polymorph S731

The structure (40 atoms in the primitive cell) is at rest in the potential, and its harmonic constants come from a supercell of 2600 atoms.

#### How anharmonic it is

Six supercells were drawn at each temperature from the harmonic phonons' own distribution of displacements, with zero-point motion and without modes under 0.3 THz. The measure is the rms of the force that the harmonic constants miss, over the rms of the whole force. The test's supercell is smaller than the phonons', and has harmonic constants of its own. Perturbation theory is taken here to be rough where that passes 0.4.

| T (K) | All atoms | O | K | V | Rb | Ag | Au |
| --- | --- | --- | --- | --- | --- | --- | --- |
| 100 | 0.208 | 0.225 | 0.319 | 0.188 | 0.323 | 0.331 | 0.189 |
| 300 | 0.400 | 0.456 | 0.645 | 0.310 | 0.598 | 0.609 | 0.371 |
| 600 | 0.689 | 0.743 | 0.841 | 0.458 | 0.926 | 0.942 | 0.647 |

#### Third-order force constants

Each atom of the primitive cell was moved by ±0.03 Å along each axis, together with each atom within 5.38 Å of it, in a supercell of 160 atoms. That took 58,464 supercells. From the force F on a third atom, Φ = −[F(+,+) − F(+,−) − F(−,+) + F(−,−)]/(4h²), where h is the step. The constants were kept for the 31,672 ordered sets of three atoms, the first in the primitive cell, that all lie within that range of one another. They should not depend on the order of the three, and averaging over the orders changed them by 0.41%. They should also sum to zero over any one atom, since moving the whole crystal costs nothing. The cut-off breaks that rule slightly, and restoring it changed them by 0.81%.

#### Widths

A mode decays into two others, or merges with one, at a rate given by the golden rule, and its width is that rate over 2π. The sum runs over a mesh of 125 wave vectors, of which 63 are distinct, with tetrahedra for the conservation of energy. Natural isotopes add a width that doesn't depend on temperature. Widths here are full widths in THz, and a lifetime is τ = 1/(2π × width). These are the optical modes at Γ. The rule fails for a mode that is wider than its frequency, and overstates the isotopes' width in a flat branch. No separate long-range electric term is added to the phonons, so the splitting of longitudinal from transverse optical modes is missing at Γ and rough near it.

| Mode | THz | Width at 100 K | 300 K | 600 K | From isotopes | Lifetime at 300 K (ps) |
| --- | --- | --- | --- | --- | --- | --- |
| 4 | 0.66 | 0.1442 | 0.4505 | overdamped | 0.0000 | 0.353 |
| 5 | 0.87 | 0.1299 | 0.4050 | 0.8134 | 0.0001 | 0.393 |
| 6 | 0.94 | 0.3519 | overdamped | overdamped | 0.0001 | overdamped |
| 7 | 0.99 | 0.1927 | 0.5918 | overdamped | 0.0001 | 0.269 |
| 8 | 1.07 | 0.2374 | 0.7404 | overdamped | 0.0001 | 0.215 |
| 9 | 1.27 | 0.1352 | 0.4210 | 0.8456 | 0.0002 | 0.378 |
| 10 | 1.46 | 0.1810 | 0.5622 | 1.1289 | 0.0001 | 0.283 |
| 11 | 1.48 | 0.2157 | 0.6690 | 1.3433 | 0.0000 | 0.238 |
| 12 | 1.53 | 0.3224 | 0.9875 | overdamped | 0.0000 | 0.161 |
| 13 | 1.64 | 0.2121 | 0.6584 | 1.3220 | 0.0001 | 0.242 |
| 14 | 1.73 | 0.1866 | 0.5763 | 1.1569 | 0.0000 | 0.276 |
| 15 | 1.85 | 0.2113 | 0.6607 | 1.3275 | 0.0001 | 0.241 |
| 16 | 1.93 | 0.2113 | 0.6532 | 1.3114 | 0.0002 | 0.244 |
| 17 | 2.01 | 0.2086 | 0.6491 | 1.3039 | 0.0001 | 0.245 |
| 18 | 2.11 | 0.1720 | 0.5338 | 1.0722 | 0.0003 | 0.298 |
| 19 | 2.15 | 0.1890 | 0.5891 | 1.1858 | 0.0000 | 0.270 |
| 20 | 2.26 | 0.1846 | 0.5788 | 1.1639 | 0.0001 | 0.275 |
| 21 | 2.36 | 0.1891 | 0.5839 | 1.1723 | 0.0001 | 0.273 |
| 22 | 2.50 | 0.1788 | 0.5581 | 1.1215 | 0.0005 | 0.285 |
| 23 | 2.56 | 0.2256 | 0.6936 | 1.3917 | 0.0002 | 0.229 |
| 24 | 2.57 | 0.1792 | 0.5567 | 1.1185 | 0.0003 | 0.286 |
| 25 | 2.67 | 0.2129 | 0.6614 | 1.3293 | 0.0004 | 0.240 |
| 26 | 2.77 | 0.2214 | 0.6909 | 1.3888 | 0.0001 | 0.230 |
| 27 | 2.88 | 0.2355 | 0.7274 | 1.4605 | 0.0008 | 0.219 |
| 28 | 2.96 | 0.1695 | 0.5255 | 1.0560 | 0.0004 | 0.303 |
| 29 | 3.04 | 0.2026 | 0.6256 | 1.2561 | 0.0004 | 0.254 |
| 30 | 3.09 | 0.2055 | 0.6367 | 1.2800 | 0.0005 | 0.250 |
| 31 | 3.18 | 0.2084 | 0.6448 | 1.2956 | 0.0005 | 0.247 |
| 32 | 3.25 | 0.2205 | 0.6757 | 1.3563 | 0.0002 | 0.235 |
| 33 | 3.29 | 0.2476 | 0.7585 | 1.5221 | 0.0016 | 0.209 |
| 34 | 3.38 | 0.2207 | 0.6779 | 1.3603 | 0.0009 | 0.234 |
| 35 | 3.57 | 0.2537 | 0.7748 | 1.5547 | 0.0002 | 0.205 |
| 36 | 3.85 | 0.2808 | 0.8522 | 1.7088 | 0.0006 | 0.187 |
| 37 | 3.91 | 0.2520 | 0.7738 | 1.5541 | 0.0010 | 0.205 |
| 38 | 4.01 | 0.2508 | 0.7713 | 1.5495 | 0.0012 | 0.206 |
| 39 | 4.12 | 0.2248 | 0.6815 | 1.3670 | 0.0024 | 0.233 |
| 40 | 4.20 | 0.2101 | 0.6468 | 1.3005 | 0.0009 | 0.246 |
| 41 | 4.27 | 0.2293 | 0.6908 | 1.3847 | 0.0010 | 0.230 |
| 42 | 4.50 | 0.2745 | 0.8284 | 1.6608 | 0.0042 | 0.191 |
| 43 | 4.54 | 0.2121 | 0.6521 | 1.3108 | 0.0007 | 0.244 |
| 44 | 4.66 | 0.1959 | 0.5989 | 1.2042 | 0.0024 | 0.265 |
| 45 | 4.91 | 0.2379 | 0.7158 | 1.4374 | 0.0079 | 0.220 |
| 46 | 5.14 | 0.1957 | 0.5951 | 1.1974 | 0.0004 | 0.267 |
| 47 | 5.25 | 0.3125 | 0.9259 | 1.8543 | 0.0002 | 0.172 |
| 48 | 5.46 | 0.2042 | 0.6071 | 1.2172 | 0.0001 | 0.262 |
| 49 | 5.65 | 0.1543 | 0.4797 | 0.9702 | 0.0001 | 0.332 |
| 50 | 5.69 | 0.1574 | 0.4805 | 0.9698 | 0.0003 | 0.331 |
| 51 | 5.79 | 0.1687 | 0.5386 | 1.0928 | 0.0001 | 0.295 |
| 52 | 6.00 | 0.2200 | 0.6644 | 1.3366 | 0.0005 | 0.239 |
| 53 | 6.03 | 0.1462 | 0.4432 | 0.8937 | 0.0003 | 0.359 |
| 54 | 6.28 | 0.1585 | 0.4842 | 0.9788 | 0.0006 | 0.328 |
| 55 | 6.39 | 0.1602 | 0.4759 | 0.9567 | 0.0007 | 0.334 |
| 56 | 6.55 | 0.1543 | 0.4633 | 0.9327 | 0.0001 | 0.343 |
| 57 | 6.60 | 0.2022 | 0.6067 | 1.2192 | 0.0009 | 0.262 |
| 58 | 6.73 | 0.2100 | 0.6178 | 1.2388 | 0.0002 | 0.258 |
| 59 | 6.78 | 0.2022 | 0.6002 | 1.2065 | 0.0007 | 0.265 |
| 60 | 6.93 | 0.1694 | 0.4843 | 0.9679 | 0.0003 | 0.328 |
| 61 | 7.05 | 0.1356 | 0.3986 | 0.8015 | 0.0005 | 0.399 |
| 62 | 7.07 | 0.1523 | 0.4532 | 0.9125 | 0.0007 | 0.351 |
| 63 | 7.28 | 0.1835 | 0.5326 | 1.0664 | 0.0002 | 0.299 |
| 64 | 7.39 | 0.1639 | 0.4946 | 1.0001 | 0.0002 | 0.322 |
| 65 | 7.50 | 0.1568 | 0.4714 | 0.9511 | 0.0003 | 0.337 |
| 66 | 7.71 | 0.1542 | 0.4410 | 0.8836 | 0.0002 | 0.361 |
| 67 | 7.77 | 0.1763 | 0.5043 | 1.0094 | 0.0001 | 0.315 |
| 68 | 7.93 | 0.1182 | 0.3457 | 0.6955 | 0.0000 | 0.460 |
| 69 | 8.25 | 0.1801 | 0.5015 | 0.9989 | 0.0001 | 0.317 |
| 70 | 8.65 | 0.1244 | 0.3462 | 0.6914 | 0.0004 | 0.459 |
| 71 | 9.25 | 0.0842 | 0.2365 | 0.4756 | 0.0021 | 0.667 |
| 72 | 9.49 | 0.0860 | 0.2699 | 0.5548 | 0.0014 | 0.587 |
| 73 | 9.52 | 0.1086 | 0.3161 | 0.6406 | 0.0011 | 0.502 |
| 74 | 9.71 | 0.1147 | 0.3281 | 0.6580 | 0.0006 | 0.484 |
| 75 | 9.87 | 0.0679 | 0.1957 | 0.3967 | 0.0015 | 0.807 |
| 76 | 9.92 | 0.0954 | 0.2659 | 0.5315 | 0.0009 | 0.597 |
| 77 | 10.09 | 0.0765 | 0.2155 | 0.4338 | 0.0009 | 0.735 |
| 78 | 10.27 | 0.1006 | 0.2887 | 0.5816 | 0.0013 | 0.549 |
| 79 | 10.29 | 0.0868 | 0.2360 | 0.4713 | 0.0021 | 0.669 |
| 80 | 10.36 | 0.1003 | 0.2817 | 0.5633 | 0.0050 | 0.555 |
| 81 | 10.48 | 0.0819 | 0.2315 | 0.4650 | 0.0010 | 0.684 |
| 82 | 10.79 | 0.1162 | 0.3029 | 0.5996 | 0.0047 | 0.517 |
| 83 | 10.98 | 0.1274 | 0.3174 | 0.6239 | 0.0113 | 0.484 |
| 84 | 11.32 | 0.1490 | 0.3544 | 0.6928 | 0.0062 | 0.441 |
| 85 | 11.43 | 0.1862 | 0.4546 | 0.8914 | 0.0023 | 0.348 |
| 86 | 11.66 | 0.1600 | 0.3851 | 0.7554 | 0.0130 | 0.400 |
| 87 | 12.19 | 0.1865 | 0.4426 | 0.8705 | 0.0000 | 0.360 |
| 88 | 13.35 | 0.2004 | 0.6192 | 1.3179 | 0.0123 | 0.252 |
| 89 | 14.40 | 0.3013 | 0.8914 | 1.7975 | 0.0000 | 0.179 |
| 90 | 14.89 | 0.2963 | 0.7473 | 1.4752 | 0.0013 | 0.213 |
| 91 | 15.01 | 0.2861 | 0.7544 | 1.5017 | 0.0000 | 0.211 |
| 92 | 15.43 | 0.2581 | 0.6186 | 1.2080 | 0.0076 | 0.254 |
| 93 | 15.55 | 0.2043 | 0.5096 | 1.0032 | 0.0049 | 0.309 |
| 94 | 16.09 | 0.2657 | 0.5968 | 1.1538 | 0.0000 | 0.267 |
| 95 | 16.23 | 0.1477 | 0.3263 | 0.6304 | 0.0072 | 0.477 |
| 96 | 16.55 | 0.1828 | 0.4034 | 0.7801 | 0.0004 | 0.394 |
| 97 | 19.47 | 0.0909 | 0.2828 | 0.6060 | 0.0002 | 0.562 |
| 98 | 19.58 | 0.1030 | 0.3056 | 0.6496 | 0.0006 | 0.520 |
| 99 | 23.09 | 0.1647 | 0.3663 | 0.7128 | 0.0018 | 0.432 |
| 100 | 23.32 | 0.1723 | 0.3677 | 0.7025 | 0.0025 | 0.430 |
| 101 | 24.06 | 0.0883 | 0.2260 | 0.4476 | 0.0050 | 0.689 |
| 102 | 24.32 | 0.1075 | 0.2795 | 0.5539 | 0.0018 | 0.566 |
| 103 | 25.03 | 0.1282 | 0.2836 | 0.5422 | 0.0044 | 0.553 |
| 104 | 25.43 | 0.1599 | 0.3590 | 0.6890 | 0.0018 | 0.441 |
| 105 | 26.57 | 0.1607 | 0.3250 | 0.6048 | 0.0000 | 0.490 |
| 106 | 27.12 | 0.1832 | 0.3142 | 0.5604 | 0.0121 | 0.488 |
| 107 | 27.15 | 0.0736 | 0.1585 | 0.2998 | 0.0235 | 0.875 |
| 108 | 27.54 | 0.0502 | 0.1377 | 0.2735 | 0.0070 | 1.10 |
| 109 | 27.95 | 0.0937 | 0.2274 | 0.4385 | 0.0097 | 0.671 |
| 110 | 28.32 | 0.0761 | 0.1832 | 0.3535 | 0.0356 | 0.727 |
| 111 | 28.50 | 0.0693 | 0.1659 | 0.3195 | 0.0208 | 0.853 |
| 112 | 28.61 | 0.0640 | 0.1511 | 0.2895 | 0.0385 | 0.839 |
| 113 | 28.81 | 0.0668 | 0.1637 | 0.3156 | 0.0121 | 0.906 |
| 114 | 28.94 | 0.0712 | 0.1458 | 0.2712 | 0.0079 | 1.04 |
| 115 | 28.97 | 0.0497 | 0.1201 | 0.2309 | 0.0153 | 1.18 |
| 116 | 29.24 | 0.0488 | 0.1047 | 0.1960 | 0.0064 | 1.43 |
| 117 | 29.42 | 0.0823 | 0.1704 | 0.3171 | 0.0728 | 0.654 |
| 118 | 29.46 | 0.0519 | 0.1184 | 0.2244 | 0.0288 | 1.08 |
| 119 | 29.83 | 0.0780 | 0.1669 | 0.3122 | 0.0269 | 0.821 |
| 120 | 29.88 | 0.0829 | 0.1722 | 0.3202 | 0.0265 | 0.801 |

Over the whole mesh at 300 K, with the branches numbered by frequency and the means weighted by heat capacity:

| Branch | Mean THz | Heat capacity (kJ/(m³ K)) | Mean speed (km/s) | Mean width (THz) | Particle conductivity (mW/(m K)) |
| --- | --- | --- | --- | --- | --- |
| 1 | 0.50 | 21.1 | 0.910 | 0.4740 | 7.5 |
| 2 | 0.67 | 21.8 | 0.743 | 0.3322 | 4.7 |
| 3 | 0.79 | 21.8 | 0.568 | 0.3732 | 2.2 |
| 4 | 0.90 | 22.0 | 0.509 | 0.4662 | 1.0 |
| 5 | 0.98 | 22.0 | 0.479 | 0.4884 | 0.8 |
| 6 | 1.07 | 22.0 | 0.517 | 0.4858 | 1.0 |
| 7 | 1.16 | 21.9 | 0.467 | 0.4193 | 0.8 |
| 8 | 1.24 | 21.9 | 0.413 | 0.5092 | 0.6 |
| 9 | 1.34 | 21.9 | 0.437 | 0.5520 | 0.6 |
| 10 | 1.43 | 21.9 | 0.476 | 0.5692 | 0.7 |
| 11 | 1.54 | 21.9 | 0.452 | 0.5677 | 0.6 |
| 12 | 1.63 | 21.9 | 0.554 | 0.5358 | 0.9 |
| 13 | 1.71 | 21.9 | 0.555 | 0.5243 | 0.9 |
| 14 | 1.80 | 21.9 | 0.449 | 0.5593 | 0.5 |
| 15 | 1.88 | 21.8 | 0.455 | 0.5877 | 0.7 |
| 16 | 1.96 | 21.8 | 0.423 | 0.6217 | 0.4 |
| 17 | 2.03 | 21.8 | 0.395 | 0.5850 | 0.4 |
| 18 | 2.11 | 21.8 | 0.457 | 0.5545 | 0.6 |
| 19 | 2.21 | 21.8 | 0.479 | 0.5548 | 0.6 |
| 20 | 2.29 | 21.8 | 0.515 | 0.5770 | 0.6 |
| 21 | 2.38 | 21.7 | 0.467 | 0.5677 | 0.6 |
| 22 | 2.46 | 21.7 | 0.446 | 0.5829 | 0.5 |
| 23 | 2.53 | 21.7 | 0.441 | 0.5755 | 0.5 |
| 24 | 2.62 | 21.7 | 0.420 | 0.6092 | 0.4 |
| 25 | 2.71 | 21.7 | 0.373 | 0.5735 | 0.3 |
| 26 | 2.81 | 21.6 | 0.368 | 0.6223 | 0.3 |
| 27 | 2.90 | 21.6 | 0.343 | 0.6328 | 0.3 |
| 28 | 2.98 | 21.6 | 0.366 | 0.6446 | 0.3 |
| 29 | 3.06 | 21.6 | 0.351 | 0.6863 | 0.3 |
| 30 | 3.15 | 21.5 | 0.446 | 0.7072 | 0.5 |
| 31 | 3.24 | 21.5 | 0.453 | 0.6857 | 0.4 |
| 32 | 3.34 | 21.5 | 0.469 | 0.6724 | 0.5 |
| 33 | 3.44 | 21.5 | 0.646 | 0.6875 | 0.9 |
| 34 | 3.54 | 21.4 | 0.729 | 0.6894 | 1.2 |
| 35 | 3.66 | 21.4 | 0.578 | 0.6463 | 0.8 |
| 36 | 3.79 | 21.3 | 0.497 | 0.6967 | 0.6 |
| 37 | 3.89 | 21.3 | 0.435 | 0.6925 | 0.4 |
| 38 | 4.00 | 21.3 | 0.435 | 0.7209 | 0.4 |
| 39 | 4.13 | 21.2 | 0.352 | 0.6871 | 0.2 |
| 40 | 4.22 | 21.2 | 0.402 | 0.7035 | 0.4 |
| 41 | 4.33 | 21.1 | 0.504 | 0.6850 | 0.7 |
| 42 | 4.43 | 21.1 | 0.479 | 0.6584 | 0.6 |
| 43 | 4.54 | 21.1 | 0.438 | 0.6474 | 0.5 |
| 44 | 4.68 | 21.0 | 0.992 | 0.6684 | 2.7 |
| 45 | 4.85 | 20.9 | 0.558 | 0.7148 | 0.7 |
| 46 | 4.98 | 20.9 | 0.564 | 0.7207 | 0.7 |
| 47 | 5.11 | 20.8 | 0.581 | 0.7042 | 0.6 |
| 48 | 5.33 | 20.7 | 1.200 | 0.6296 | 4.4 |
| 49 | 5.49 | 20.6 | 1.011 | 0.6579 | 3.0 |
| 50 | 5.71 | 20.5 | 0.517 | 0.5693 | 0.8 |
| 51 | 5.88 | 20.5 | 0.376 | 0.5123 | 0.4 |
| 52 | 5.97 | 20.4 | 0.324 | 0.5029 | 0.3 |
| 53 | 6.07 | 20.4 | 0.353 | 0.5717 | 0.3 |
| 54 | 6.25 | 20.3 | 0.462 | 0.5153 | 0.5 |
| 55 | 6.38 | 20.2 | 0.281 | 0.5394 | 0.2 |
| 56 | 6.48 | 20.1 | 0.335 | 0.5520 | 0.3 |
| 57 | 6.60 | 20.1 | 0.366 | 0.5123 | 0.3 |
| 58 | 6.70 | 20.0 | 0.342 | 0.5102 | 0.3 |
| 59 | 6.80 | 20.0 | 0.359 | 0.5081 | 0.4 |
| 60 | 6.89 | 19.9 | 0.365 | 0.5119 | 0.3 |
| 61 | 6.98 | 19.9 | 0.301 | 0.5200 | 0.3 |
| 62 | 7.08 | 19.8 | 0.299 | 0.4745 | 0.3 |
| 63 | 7.21 | 19.7 | 0.345 | 0.4792 | 0.3 |
| 64 | 7.31 | 19.7 | 0.429 | 0.4997 | 0.5 |
| 65 | 7.46 | 19.6 | 0.562 | 0.5173 | 0.8 |
| 66 | 7.64 | 19.5 | 0.500 | 0.4304 | 0.8 |
| 67 | 7.80 | 19.4 | 0.225 | 0.5281 | 0.1 |
| 68 | 8.13 | 19.2 | 0.625 | 0.4478 | 1.3 |
| 69 | 8.58 | 18.9 | 1.760 | 0.3735 | 10.3 |
| 70 | 8.79 | 18.7 | 1.502 | 0.3503 | 7.5 |
| 71 | 9.29 | 18.4 | 0.335 | 0.2381 | 0.6 |
| 72 | 9.44 | 18.3 | 0.368 | 0.2640 | 0.6 |
| 73 | 9.53 | 18.2 | 0.427 | 0.2717 | 0.9 |
| 74 | 9.75 | 18.0 | 0.363 | 0.2681 | 0.6 |
| 75 | 9.85 | 18.0 | 0.301 | 0.2565 | 0.4 |
| 76 | 9.94 | 17.9 | 0.309 | 0.2651 | 0.5 |
| 77 | 10.05 | 17.8 | 0.244 | 0.2322 | 0.3 |
| 78 | 10.18 | 17.7 | 0.237 | 0.2374 | 0.3 |
| 79 | 10.28 | 17.7 | 0.323 | 0.2811 | 0.4 |
| 80 | 10.36 | 17.6 | 0.256 | 0.2528 | 0.4 |
| 81 | 10.46 | 17.5 | 0.239 | 0.2694 | 0.2 |
| 82 | 10.81 | 17.3 | 0.319 | 0.2901 | 0.4 |
| 83 | 10.99 | 17.1 | 0.151 | 0.3216 | 0.1 |
| 84 | 11.31 | 16.9 | 0.206 | 0.3586 | 0.1 |
| 85 | 11.47 | 16.8 | 0.191 | 0.3936 | 0.1 |
| 86 | 11.64 | 16.6 | 0.150 | 0.4071 | 0.1 |
| 87 | 12.25 | 16.1 | 0.200 | 0.4894 | 0.1 |
| 88 | 13.38 | 15.2 | 0.127 | 0.6949 | 0.0 |
| 89 | 14.49 | 14.3 | 0.242 | 0.9939 | 0.1 |
| 90 | 14.86 | 14.0 | 0.450 | 0.7066 | 0.3 |
| 91 | 15.15 | 13.8 | 0.338 | 0.5784 | 0.2 |
| 92 | 15.43 | 13.6 | 0.148 | 0.6423 | 0.0 |
| 93 | 15.54 | 13.5 | 0.202 | 0.6105 | 0.1 |
| 94 | 16.05 | 13.1 | 0.135 | 0.5229 | 0.0 |
| 95 | 16.24 | 12.9 | 0.112 | 0.3197 | 0.0 |
| 96 | 16.48 | 12.7 | 0.177 | 0.3712 | 0.1 |
| 97 | 20.08 | 9.9 | 3.555 | 0.2831 | 29.5 |
| 98 | 20.58 | 9.5 | 5.255 | 0.2933 | 68.6 |
| 99 | 22.46 | 8.3 | 3.590 | 0.3043 | 23.5 |
| 100 | 23.32 | 7.7 | 3.644 | 0.3091 | 26.8 |
| 101 | 24.19 | 7.2 | 0.750 | 0.2733 | 1.0 |
| 102 | 24.68 | 6.9 | 1.240 | 0.3191 | 2.9 |
| 103 | 25.23 | 6.6 | 1.392 | 0.3347 | 2.4 |
| 104 | 25.77 | 6.3 | 1.047 | 0.3681 | 1.5 |
| 105 | 26.82 | 5.7 | 0.627 | 0.5926 | 0.4 |
| 106 | 27.18 | 5.5 | 0.410 | 0.3199 | 0.2 |
| 107 | 27.44 | 5.4 | 0.957 | 0.2554 | 1.3 |
| 108 | 27.74 | 5.2 | 0.756 | 0.1875 | 1.3 |
| 109 | 28.04 | 5.1 | 0.714 | 0.1985 | 1.1 |
| 110 | 28.30 | 5.0 | 0.264 | 0.2290 | 0.1 |
| 111 | 28.49 | 4.9 | 0.272 | 0.1912 | 0.1 |
| 112 | 28.60 | 4.8 | 0.277 | 0.1770 | 0.1 |
| 113 | 28.76 | 4.8 | 0.503 | 0.1655 | 0.5 |
| 114 | 29.00 | 4.7 | 0.517 | 0.1541 | 0.5 |
| 115 | 29.13 | 4.6 | 0.451 | 0.1580 | 0.4 |
| 116 | 29.31 | 4.5 | 0.311 | 0.1632 | 0.2 |
| 117 | 29.44 | 4.5 | 0.274 | 0.1926 | 0.1 |
| 118 | 29.64 | 4.4 | 0.433 | 0.1683 | 0.4 |
| 119 | 29.84 | 4.3 | 0.715 | 0.1705 | 1.1 |
| 120 | 30.37 | 4.1 | 1.427 | 0.1689 | 3.5 |

The heat capacity comes to 2.03 MJ/(m³ K), and the last column to 0.251 W/(m K). The mean mode moves at 0.53 km/s and has a width of 0.51 THz, against a mean spacing between branches of 30.72/120 = 0.26 THz. Weighted by the particle conductivity, the median speed is 4.34 km/s, the median lifetime 0.52 ps and the median mean free path 2.5 nm.

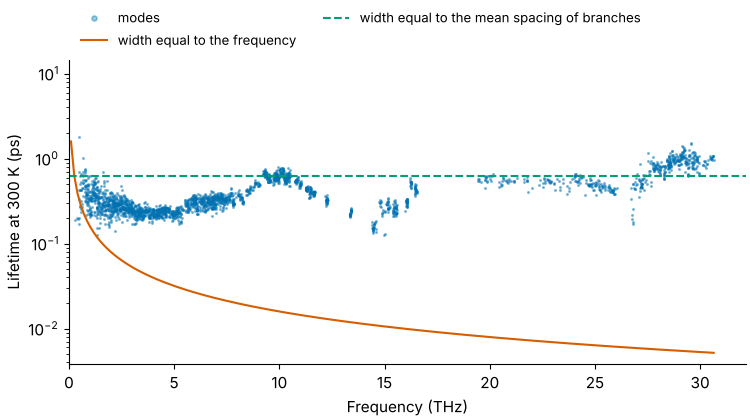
The lifetimes at 300 K of 2,500 modes of S731, picked at random from the mesh's distinct wave vectors. Modes below the dashed line overlap their neighbours, as do some above it where branches crowd. Below the solid line a mode would hardly oscillate, and 9 of those drawn lie there.

#### The conductivity

Conductivities are in W/(m K). x, y and z are the Cartesian axes in which the conventional cell's unit vectors are a = (−1.000, −0.001, 0.002), b = (0.422, 0.442, −0.792), c = (0.249, −0.968, 0.001).

| T (K) | xx | yy | zz | yz | xz | xy | Mean as particles | Mean between branches | Mean in total | Width ÷ frequency, capped at 100%, mean by heat capacity |
| --- | --- | --- | --- | --- | --- | --- | --- | --- | --- | --- |
| 50 | 0.397 | 0.479 | 0.325 | −0.008 | 0.012 | 0.060 | 0.215 | 0.185 | 0.400 | 4.8% |
| 100 | 0.532 | 0.655 | 0.388 | −0.020 | 0.019 | 0.144 | 0.169 | 0.356 | 0.525 | 7.7% |
| 150 | 0.637 | 0.793 | 0.442 | −0.028 | 0.025 | 0.204 | 0.175 | 0.449 | 0.624 | 10.0% |
| 200 | 0.738 | 0.918 | 0.495 | −0.035 | 0.027 | 0.260 | 0.207 | 0.511 | 0.717 | 12.2% |
| 300 | 0.878 | 1.079 | 0.587 | −0.043 | 0.027 | 0.310 | 0.251 | 0.597 | 0.848 | 16.2% |
| 400 | 0.943 | 1.141 | 0.652 | −0.048 | 0.026 | 0.303 | 0.252 | 0.660 | 0.912 | 20.0% |
| 500 | 0.970 | 1.158 | 0.699 | −0.051 | 0.027 | 0.277 | 0.235 | 0.707 | 0.943 | 23.6% |
| 600 | 0.982 | 1.159 | 0.735 | −0.054 | 0.029 | 0.248 | 0.214 | 0.744 | 0.959 | 27.1% |
| 750 | 0.991 | 1.150 | 0.776 | −0.057 | 0.030 | 0.207 | 0.185 | 0.787 | 0.972 | 31.9% |
| 900 | 0.996 | 1.141 | 0.810 | −0.058 | 0.031 | 0.172 | 0.161 | 0.821 | 0.982 | 36.2% |

At 300 K the principal values are 0.562, 0.677 and 1.31, and the terms between branches give 70% of the mean. From 300 to 600 K the mean goes as T to the power 0.18, where particles with a classical heat capacity would give −1. The value at 50 K hangs on few modes, and is the least sure.

With the heat capacity C, the mean conductivity gives the diffusivity κ/C, which sets how fast a change of temperature spreads, and the effusivity √(κC), which sets how much heat a surface takes up.

| T (K) | κ (W/(m K)) | C (MJ/(m³ K)) | Diffusivity (mm²/s) | Effusivity (W √s/(m² K)) |
| --- | --- | --- | --- | --- |
| 100 | 0.525 | 1.18 | 0.446 | 790 |
| 300 | 0.848 | 2.03 | 0.417 | 1310 |
| 600 | 0.959 | 2.41 | 0.397 | 1520 |

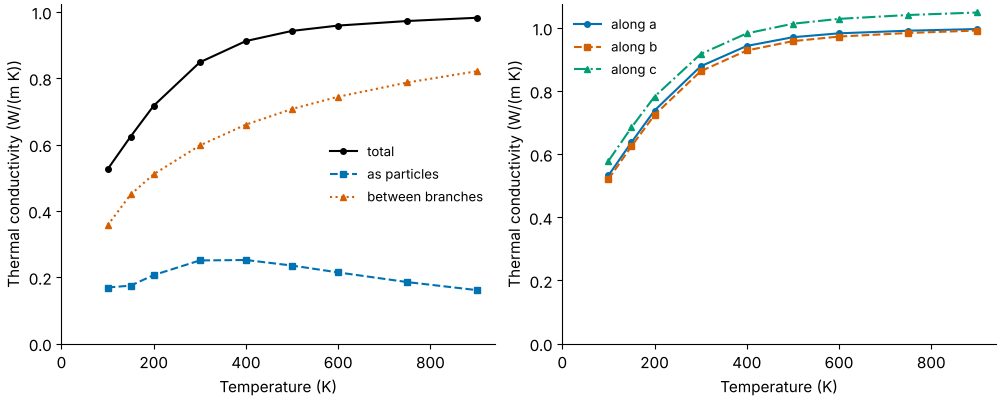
The lattice's thermal conductivity of S731, from the first run (on a mesh, with Lorentzian lines), as the mean over directions with its two parts (left), and in total along the conventional cell's axes (right).

#### Which phonons carry it

| Frequency (THz) | Particle conductivity at 300 K (mW/(m K)) |
| --- | --- |
| 0.00 to 1.53 | 20.1 |
| 1.53 to 3.07 | 9.3 |
| 3.07 to 4.60 | 9.7 |
| 4.60 to 6.13 | 12.5 |
| 6.13 to 7.67 | 4.8 |
| 7.67 to 9.20 | 19.6 |
| 9.20 to 10.73 | 5.2 |
| 10.73 to 12.27 | 0.8 |
| 12.27 to 13.80 | 0.0 |
| 13.80 to 15.33 | 0.5 |
| 15.33 to 16.87 | 0.2 |
| 16.87 to 18.40 | 0.0 |
| 18.40 to 19.93 | 11.9 |
| 19.93 to 21.47 | 63.9 |
| 21.47 to 23.00 | 56.1 |
| 23.00 to 24.53 | 17.7 |
| 24.53 to 26.07 | 6.3 |
| 26.07 to 27.60 | 2.2 |
| 27.60 to 29.13 | 4.1 |
| 29.13 to 30.67 | 5.6 |

| Mean free path up to (nm) | Share of the particle conductivity |
| --- | --- |
| 0.060 | 0.3% |
| 0.12 | 2.8% |
| 0.24 | 10.2% |
| 0.48 | 18.3% |
| 0.96 | 29.7% |
| 1.9 | 40.3% |
| 3.9 | 77.1% |
| 7.7 | 96.0% |

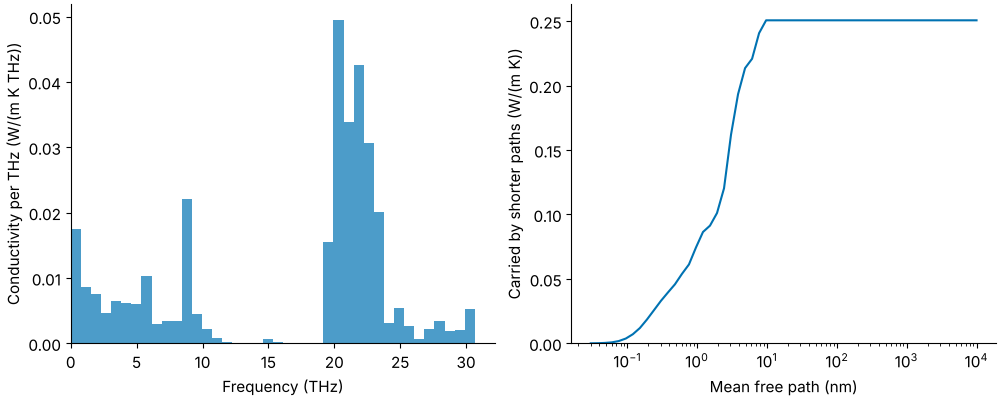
Which phonons of S731 carry the particle part of the conductivity at 300 K, by frequency (left) and accumulated over mean free path (right). Half of it comes from under 20.5 THz, and half from paths shorter than 2.5 nm.

Walls a distance L apart add a rate of about v/L to each mode. This is the mean conductivity with them, taking the terms between branches as unchanged, beside that of an isotopically pure crystal.

| T (K) | Large crystal | L = 10 nm | L = 30 nm | L = 100 nm | L = 1,000 nm | No isotopes |
| --- | --- | --- | --- | --- | --- | --- |
| 100 | 0.525 | 0.493 | 0.510 | 0.519 | 0.525 | 0.526 |
| 300 | 0.848 | 0.800 | 0.828 | 0.841 | 0.847 | 0.850 |
| 600 | 0.959 | 0.933 | 0.949 | 0.956 | 0.958 | 0.960 |

#### Convergence

At 300 K, as means over directions in W/(m K):

| Run | Wave vectors | Range of the constants (Å) | As particles | Between branches | Total |
| --- | --- | --- | --- | --- | --- |
| Main | 125 | 5.38 | 0.251 | 0.597 | 0.848 |
| Coarser mesh | 48 | 5.38 | 0.219 | 0.612 | 0.831 |
| Coarser mesh and shorter range | 48 | 4.41 | 0.200 | 0.619 | 0.819 |

The bar below also uses the test against r²SCAN+rVV10 that was made for the thermal expansion, in which the potential's harmonic forces were 1.01 times DFT's, and its anharmonic ones 1.00 times.

The runs' differences give an error bar on the mean at 300 K. Where the finer mesh gives more, what a mesh misses is taken to go as its spacing. The particle part goes as the harmonic constants to the power 3.5, over the square of the cubic ones, and the coherence roughly as the root of the harmonic ones. Scaling each set to match DFT's forces gives the last two rows.

| Source | Arithmetic | Change (W/(m K)) |
| --- | --- | --- |
| Mesh, carried on to an endless one | (0.848 − 0.831)/(∛(125/48) − 1) | 0.045 |
| Range of the constants | 0.819 − 0.831 | −0.012 |
| The potential against DFT, in the particle part | 0.251 × (1.00²/1.01^3.5 − 1) | −0.009 |
| The potential against DFT, in the coherence | 0.597 × (1/√1.01 − 1) | −0.003 |

The root of the sum of their squares is 0.048 W/(m K).

A finite mesh misses the longest sound waves, and relaxation times treat collisions that keep the crystal momentum as if they resisted the flow. Both tend to make the value too low, and leaving out four-phonon scattering and defects makes it too high.

### The polymorph's values

At 300 K the mean is 0.85 ± 0.05 W/(m K). That bar is the mean's alone, and covers the mesh and the range of the third-order constants, and the potential's difference from DFT. It doesn't cover the harmonic supercell's size, four-phonon scattering, the shift of frequencies with temperature or defects, which may matter more.

At 300 K S731 conducts 0.878, 0.863 and 0.917 W/(m K) along its conventional axes a, b and c. Half of its particle part comes from mean free paths under 2.5 nm, and grains of 30 nm would bring the mean down to 0.828 W/(m K).

In S731 the modes' widths at 300 K average 16% of their frequencies, counting none as over 100%, and modes wider than their frequency hold 0.5% of the heat capacity. The theory takes the widths to be small, so the value is far rougher than its bar. With the force constants interpolated between the supercell's own wave vectors, S731 has imaginary modes down to 0.45i THz, which are left out of any sum that meets them. At q = (2/11, −1/11, −2/11) in the conventional cell's reciprocal axes, interpolation gives 0.45i THz, and a supercell that holds that wave vector gives 0.28 THz. So that mode is an artefact of the interpolation. False softness tends to overstate the atoms' thermal motion, and makes other values that hang on the lowest modes less sure. In S731 40% of the rms force at 300 K isn't harmonic, so its values at that temperature and above are rough. No separate long-range electric term is added to the phonons, so the splitting of longitudinal from transverse optical modes is missing at Γ and rough near it. The values are for a perfect crystal, and assume that the phase survives at each temperature.

Relaxed in the learned potential, S731 has the same structure as S751, with no atom over 0.01 Å from its counterpart. So these values are that one structure's, and can't tell those polymorphs apart.

The terms between branches here have Lorentzian lines, which overstate the pairs of modes that lie far apart in frequency. A rough test took the modes as damped oscillators instead, with 16 wave vectors, a small supercell and the widths found before. At 300 K it lowers the mean conductivity of S731 by 18%, or 27% in the worst direction. So the values with Lorentzians are probably too high by about that much, which their bars don't cover.

These values are the first run's, whose Lorentzian lines overstate the terms between branches. Those of the later run, with no mesh and with damped oscillators, replace them.

## Inelastic neutron scattering of polymorph S731

The phonons here are calculated in the learned interatomic potential that was used for the structure search.

A neutron that creates a phonon loses that phonon's energy, so the scattering at each momentum transfer Q maps the spectrum. For one mode of angular frequency ω and eigenvector e, the strength is |Σ b·exp(−Q·U·Q/2)·(Q·e)/√m|²·(n + 1)·ħ/(2ω). Σ runs over the primitive cell's N atoms, b is the natural element's coherent scattering length in pymatgen's table, U the atom's mean square displacement, m its mass and n the mode's occupation. The dynamical matrix is taken at Q with the atoms' positions in its phases, so e already holds the phase factor through which the atoms interfere. S(Q, E) is the sum of the strengths in an energy bin, averaged over the directions of Q, and divided by N and by the bin's width. Modes under 0.1 THz are left out.

### Polymorph S731

The phonons are the learned potential's, from a supercell of 2600 atoms. In each of 40 shells of Q, 0.25 1/Å thick, 100 vectors were drawn at random. The table gives S(Q, E) in thousandths of fm² per meV and atom, averaged over ranges of Q in 1/Å. Empty rows are skipped. Below the optical modes the scattering comes from few of the vectors, and is the least sure. Warming fills the low modes, but its thermal factor also weakens every one-phonon line, so the warm spectrum can lie under the cold one at high energies.

| Energy (meV) | 20 K, Q 0 to 2 | 20 K, Q 2 to 4 | 20 K, Q 4 to 6 | 20 K, Q 6 to 8 | 20 K, Q 8 to 10 | 300 K, Q 2 to 10 |
| --- | --- | --- | --- | --- | --- | --- |
| 0.0 to 2.6 | 2.5 | 49.8 | 112.0 | 190.3 | 245.5 | 370.0 |
| 2.6 to 5.2 | 5.6 | 77.6 | 188.4 | 320.8 | 435.4 | 411.5 |
| 5.2 to 7.8 | 3.5 | 56.4 | 139.0 | 234.7 | 313.4 | 219.9 |
| 7.8 to 10.4 | 3.4 | 50.0 | 124.0 | 200.9 | 269.9 | 153.4 |
| 10.4 to 13.0 | 3.0 | 36.4 | 90.0 | 153.9 | 205.1 | 94.1 |
| 13.0 to 15.5 | 2.2 | 25.7 | 63.5 | 106.2 | 146.0 | 60.7 |
| 15.5 to 18.1 | 2.3 | 23.3 | 55.5 | 93.0 | 125.5 | 48.9 |
| 18.1 to 20.7 | 1.8 | 14.9 | 36.6 | 62.4 | 83.9 | 28.8 |
| 20.7 to 23.3 | 1.4 | 10.9 | 27.8 | 45.6 | 61.0 | 18.6 |
| 23.3 to 25.9 | 2.1 | 16.5 | 42.0 | 70.6 | 94.2 | 25.0 |
| 25.9 to 28.5 | 2.9 | 20.5 | 50.9 | 85.2 | 111.2 | 28.8 |
| 28.5 to 31.1 | 2.7 | 15.7 | 40.0 | 67.2 | 89.8 | 22.1 |
| 31.1 to 33.7 | 1.2 | 7.2 | 18.3 | 31.4 | 41.2 | 10.4 |
| 33.7 to 36.3 | 0.8 | 4.5 | 11.1 | 18.7 | 25.2 | 6.2 |
| 36.3 to 38.9 | 1.2 | 5.6 | 13.7 | 23.0 | 30.8 | 7.3 |
| 38.9 to 41.4 | 2.8 | 12.6 | 31.3 | 50.6 | 69.0 | 15.0 |
| 41.4 to 44.0 | 2.6 | 11.5 | 26.9 | 44.3 | 60.2 | 11.9 |
| 44.0 to 46.6 | 1.2 | 5.2 | 12.7 | 20.9 | 29.3 | 5.9 |
| 46.6 to 49.2 | 1.4 | 6.3 | 14.4 | 25.1 | 34.6 | 7.7 |
| 49.2 to 51.8 | 0.5 | 2.3 | 5.1 | 8.6 | 13.3 | 3.4 |
| 54.4 to 57.0 | 0.4 | 1.8 | 4.4 | 7.8 | 11.3 | 2.6 |
| 57.0 to 59.6 | 0.0 | 0.0 | 0.0 | 0.0 | 0.0 | 0.0 |
| 59.6 to 62.2 | 0.5 | 2.3 | 5.1 | 9.4 | 12.6 | 2.4 |
| 62.2 to 64.8 | 0.6 | 2.9 | 6.9 | 11.7 | 15.5 | 3.5 |
| 64.8 to 67.4 | 0.3 | 1.7 | 3.9 | 7.0 | 9.6 | 2.2 |
| 67.4 to 69.9 | 0.1 | 0.7 | 1.9 | 3.2 | 4.6 | 1.1 |
| 77.7 to 80.3 | 0.0 | 0.0 | 0.0 | 0.1 | 0.1 | 0.0 |
| 80.3 to 82.9 | 0.0 | 1.2 | 2.7 | 4.8 | 6.9 | 1.6 |
| 82.9 to 85.5 | 0.0 | 0.6 | 1.3 | 2.6 | 3.9 | 0.8 |
| 85.5 to 88.1 | 0.0 | 0.4 | 1.3 | 2.4 | 2.9 | 0.7 |
| 88.1 to 90.7 | 0.0 | 0.4 | 1.2 | 2.0 | 2.6 | 0.7 |
| 90.7 to 93.3 | 0.0 | 0.4 | 1.1 | 2.2 | 3.2 | 0.7 |
| 93.3 to 95.8 | 0.1 | 0.6 | 1.9 | 3.0 | 4.6 | 1.0 |
| 95.8 to 98.4 | 0.0 | 0.4 | 1.3 | 2.4 | 3.6 | 0.8 |
| 98.4 to 101.0 | 0.1 | 1.1 | 3.0 | 5.4 | 7.3 | 1.7 |
| 101.0 to 103.6 | 0.1 | 1.0 | 2.6 | 4.6 | 6.8 | 1.4 |
| 103.6 to 106.2 | 0.1 | 1.0 | 2.7 | 4.8 | 6.3 | 1.4 |
| 106.2 to 108.8 | 0.1 | 0.6 | 1.6 | 2.7 | 3.9 | 0.8 |
| 108.8 to 111.4 | 0.2 | 0.8 | 2.2 | 3.5 | 5.0 | 1.2 |
| 111.4 to 114.0 | 0.3 | 1.8 | 4.6 | 7.6 | 10.9 | 2.5 |
| 114.0 to 116.6 | 0.3 | 1.7 | 4.2 | 7.5 | 9.8 | 2.1 |
| 116.6 to 119.2 | 0.7 | 3.4 | 8.2 | 13.6 | 18.8 | 3.7 |
| 119.2 to 121.7 | 0.6 | 3.0 | 7.4 | 12.8 | 19.0 | 3.3 |
| 121.7 to 124.3 | 0.4 | 2.0 | 5.0 | 7.6 | 11.8 | 2.1 |
| 124.3 to 126.9 | 0.1 | 0.7 | 1.7 | 3.0 | 4.2 | 0.8 |
| 126.9 to 129.5 | 0.0 | 0.0 | 0.0 | 0.0 | 0.1 | 0.0 |

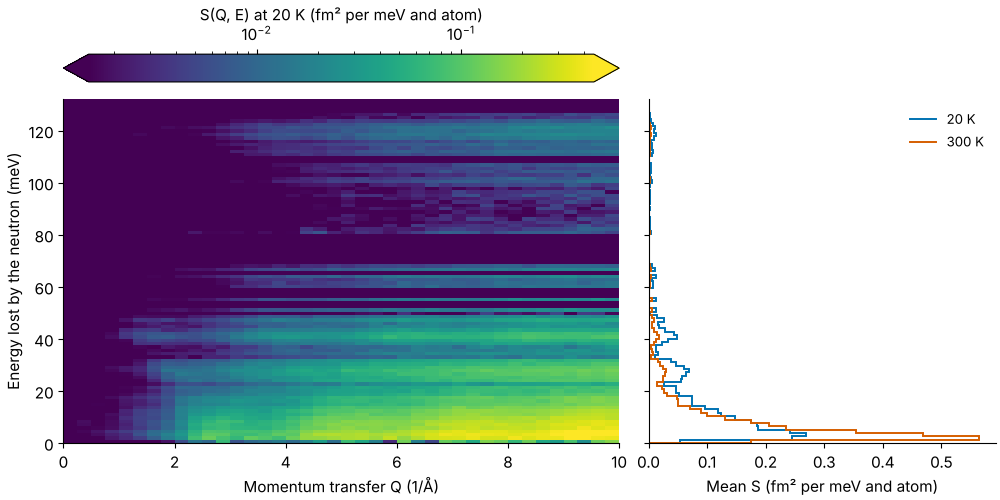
The coherent one-phonon scattering by a powder of S731 at 20 K (left, on a logarithmic scale), and its mean over Q from 2 to 10 1/Å at two temperatures (right). The speckle comes from sampling 100 vectors in each shell of Q.

These are the peaks of the mean spectrum at 20 K. A peak is a bin, 1.30 meV wide, that stands over three combined standard errors above the dip between it and any higher one. The search starts after the first bin that lies wholly above 0.1 THz, and at most the ten highest are listed.

| Energy (meV) | THz | S (fm² per meV and atom) | Standard error of S over ten batches of directions |
| --- | --- | --- | --- |
| 3.2 | 0.78 | 0.2693 | ±0.0048 |
| 27.8 | 6.73 | 0.0697 | ±0.0009 |
| 34.3 | 8.30 | 0.0162 | ±0.0005 |
| 40.8 | 9.87 | 0.0484 | ±0.0005 |
| 47.3 | 11.43 | 0.0261 | ±0.0003 |
| 51.2 | 12.37 | 0.0129 | ±0.0003 |
| 55.0 | 13.31 | 0.0127 | ±0.0003 |
| 64.1 | 15.50 | 0.0121 | ±0.0003 |
| 118.5 | 28.66 | 0.0122 | ±0.0002 |
| 121.1 | 29.28 | 0.0113 | ±0.0002 |

### Limits

As a test, six supercells were drawn from the harmonic phonons' own distribution of displacements, with zero-point motion. This is the rms force that the harmonic constants miss in them, as a share of the whole, at the first of 100, 300 and 600 K where it passes 40%. The test's supercell is smaller than the phonons', and has harmonic constants of its own. A large share need not shift an element's mean frequency much.

| T (K) | All atoms of S731 | O | K | V | Rb | Ag | Au |
| --- | --- | --- | --- | --- | --- | --- | --- |
| 300 | 40% | 46% | 64% | 31% | 60% | 61% | 37% |

The bars cover the sampling alone. Incoherent scattering, absorption, scattering by several phonons and the modes' widths are left out, as is which Q and E an instrument can reach. With the force constants interpolated between the supercell's own wave vectors, S731 has imaginary modes down to 0.45i THz, which are left out of any sum that meets them. At q = (2/11, −1/11, −2/11) in the conventional cell's reciprocal axes, interpolation gives 0.45i THz, and a supercell that holds that wave vector gives 0.28 THz. So that mode is an artefact of the interpolation. False softness tends to overstate the atoms' thermal motion, and makes other values that hang on the lowest modes less sure. In S731 40% of the rms force at 300 K isn't harmonic, so its values at that temperature and above are rough. No separate long-range electric term is added to the phonons, so the splitting of longitudinal from transverse optical modes is missing at Γ and rough near it.

Relaxed in the learned potential, S731 has the same structure as S751, with no atom over 0.01 Å from its counterpart. So these values are that one structure's, and can't tell those polymorphs apart.

## Powder patterns and thermal motion of polymorph S731

DFT here is VASP in r²SCAN+rVV10.

The phonons here are calculated in the learned interatomic potential that was used for the structure search.

A powder pattern is how a laboratory would recognise the phase. The lines' places follow from the cell by Bragg's law, λ = 2d sin θ, and their strengths from the structure factor F = Σ f·exp(−2π² g·U·g)·exp(2πi g·r), summed over the atoms. Here g is the reciprocal vector of length 1/d, r an atom's place, U its tensor of mean square displacements, and f its scattering strength. For X-rays f starts at the atomic number and falls with sin θ/λ, and for neutrons it's a fixed length, which doesn't grow with the atomic number. Both come from standard tables for neutral, natural atoms. The wavelength is set to λ = 1.5406 Å (copper Kα₁) throughout.

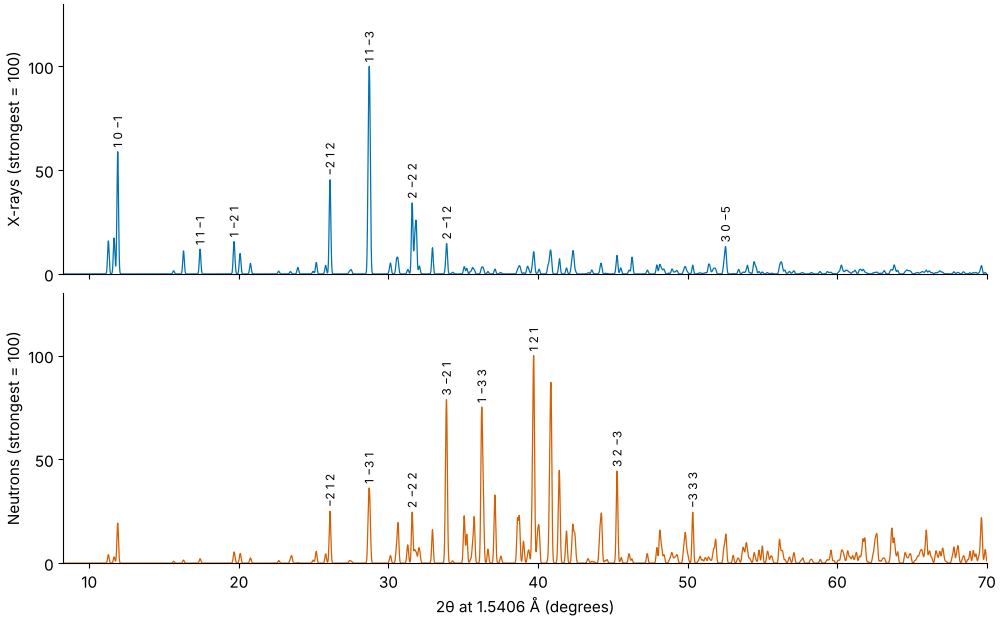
The calculated powder pattern of S731, for X-rays (top) and neutrons (bottom). Lines are given a full width of 0.12°, and some strong peaks are labelled, in the conventional cell of S731, by the reflection that adds the most at their top.

### Polymorph S731

DFT's static cell, in P1, has a = 9.141, b = 9.294 and c = 9.395 Å, with α = 108.2°, β = 104.3° and γ = 115.5°. The thermal strain comes from the learned potential's phonons in twelve strained cells. To first order it is the elastic compliance times Σ E·γ/V, where E is a mode's energy with its zero-point part, γ its Grüneisen tensor and V the volume. At 300 K that gives 2.15%, 0.84% and −0.44% along a, b and c. The cell then has a = 9.338, b = 9.372 and c = 9.356 Å, with α = 109.1°, β = 105.5° and γ = 114.1°, which is 2.1% larger in volume. The fractional coordinates are left as DFT's.

#### Thermal motion

An atom of mass m has U = Σ E·e·e*/(m·ω²), averaged over the mesh's wave vectors and summed over the branches, where E is a mode's energy with its zero-point part and e the atom's part of its eigenvector. These come from the learned potential's harmonic phonons, on a mesh of 8×8×8. A finite mesh misses a little of the longest waves' motion. At 300 K the distinct sites have the following, in Å², with B = 8π²U for the mean.

| Element and Wyckoff letter | x | y | z | Least U | Middle | Greatest | Mean U | B |
| --- | --- | --- | --- | --- | --- | --- | --- | --- |
| O a | 0.2438 | 0.3089 | 0.2744 | 0.0195 | 0.0413 | 0.1613 | 0.0740 | 5.84 |
| O a | 0.2974 | 0.0439 | 0.5282 | 0.0202 | 0.0240 | 0.0357 | 0.0266 | 2.10 |
| O a | 0.3030 | 0.6181 | 0.4996 | 0.0155 | 0.0337 | 0.0590 | 0.0361 | 2.85 |
| O a | 0.2499 | 0.3427 | 0.5862 | 0.0133 | 0.0458 | 0.0584 | 0.0392 | 3.09 |
| O a | 0.1640 | 0.1330 | 0.7403 | 0.0147 | 0.0477 | 0.0661 | 0.0428 | 3.38 |
| O a | 0.9568 | 0.3095 | 0.3477 | 0.0152 | 0.0303 | 0.0621 | 0.0359 | 2.83 |
| O a | 0.5375 | 0.6785 | 0.1433 | 0.0127 | 0.0255 | 0.0531 | 0.0304 | 2.40 |
| O a | 0.3662 | 0.9790 | 0.8358 | 0.0166 | 0.0347 | 0.0405 | 0.0306 | 2.42 |
| O a | 0.2712 | 0.7018 | 0.9174 | 0.0152 | 0.0251 | 0.0397 | 0.0267 | 2.10 |
| O a | 0.1703 | 0.4309 | 0.0077 | 0.0193 | 0.0590 | 0.0989 | 0.0591 | 4.67 |
| O a | 0.1662 | 0.9588 | 0.0057 | 0.0156 | 0.0225 | 0.0338 | 0.0240 | 1.89 |
| O a | 0.3056 | 0.7652 | 0.2480 | 0.0193 | 0.0335 | 0.0412 | 0.0313 | 2.47 |
| O a | 0.7004 | 0.1805 | 0.7440 | 0.0147 | 0.0177 | 0.0326 | 0.0217 | 1.71 |
| O a | 0.7195 | 0.9897 | 0.0361 | 0.0244 | 0.0274 | 0.0480 | 0.0333 | 2.63 |
| O a | 0.9013 | 0.5386 | 0.9313 | 0.0150 | 0.0346 | 0.0801 | 0.0432 | 3.41 |
| O a | 0.7596 | 0.3309 | 0.0815 | 0.0157 | 0.0269 | 0.0541 | 0.0322 | 2.54 |
| O a | 0.5736 | 0.1202 | 0.2108 | 0.0154 | 0.0369 | 0.1021 | 0.0515 | 4.06 |
| O a | 0.5321 | 0.3722 | 0.8403 | 0.0134 | 0.0195 | 0.0362 | 0.0230 | 1.82 |
| O a | 0.0061 | 0.6881 | 0.6651 | 0.0142 | 0.0284 | 0.0397 | 0.0274 | 2.17 |
| O a | 0.9159 | 0.8752 | 0.2949 | 0.0151 | 0.0286 | 0.0741 | 0.0393 | 3.10 |
| O a | 0.7227 | 0.6208 | 0.3887 | 0.0145 | 0.0256 | 0.0265 | 0.0222 | 1.75 |
| O a | 0.6635 | 0.3804 | 0.5305 | 0.0160 | 0.0446 | 0.0617 | 0.0408 | 3.22 |
| O a | 0.7452 | 0.9517 | 0.4811 | 0.0194 | 0.0393 | 0.0475 | 0.0354 | 2.79 |
| O a | 0.7065 | 0.6966 | 0.7026 | 0.0183 | 0.0308 | 0.0428 | 0.0306 | 2.42 |
| K a | 0.9571 | 0.3386 | 0.6561 | 0.0175 | 0.0276 | 0.0404 | 0.0285 | 2.25 |
| K a | 0.4231 | 0.3051 | 0.0907 | 0.0180 | 0.0225 | 0.0333 | 0.0246 | 1.94 |
| K a | 0.0505 | 0.6728 | 0.3606 | 0.0167 | 0.0218 | 0.0532 | 0.0306 | 2.41 |
| V a | 0.1955 | 0.3951 | 0.4211 | 0.0144 | 0.0188 | 0.0271 | 0.0201 | 1.59 |
| V a | 0.3059 | 0.2135 | 0.6676 | 0.0123 | 0.0154 | 0.0258 | 0.0178 | 1.41 |
| V a | 0.2071 | 0.8379 | 0.8602 | 0.0133 | 0.0150 | 0.0200 | 0.0161 | 1.27 |
| V a | 0.3151 | 0.6459 | 0.0827 | 0.0133 | 0.0182 | 0.0258 | 0.0191 | 1.51 |
| V a | 0.7253 | 0.3537 | 0.8948 | 0.0121 | 0.0142 | 0.0232 | 0.0165 | 1.30 |
| V a | 0.7441 | 0.1754 | 0.1633 | 0.0145 | 0.0162 | 0.0289 | 0.0199 | 1.57 |
| V a | 0.7347 | 0.7921 | 0.3339 | 0.0128 | 0.0152 | 0.0229 | 0.0170 | 1.34 |
| V a | 0.7670 | 0.5934 | 0.5761 | 0.0135 | 0.0156 | 0.0215 | 0.0169 | 1.33 |
| Rb a | 0.9292 | 0.0707 | 0.8730 | 0.0144 | 0.0192 | 0.0562 | 0.0299 | 2.36 |
| Ag a | 0.4958 | 0.8956 | 0.5709 | 0.0146 | 0.0460 | 0.0624 | 0.0410 | 3.24 |
| Ag a | 0.6467 | 0.6961 | 0.9224 | 0.0172 | 0.0233 | 0.0906 | 0.0437 | 3.45 |
| Ag a | 0.4241 | 0.0798 | 0.3603 | 0.0149 | 0.0270 | 0.0816 | 0.0412 | 3.25 |
| Au a | 0.0381 | 0.9122 | 0.1479 | 0.0153 | 0.0188 | 0.0239 | 0.0193 | 1.53 |

| T (K) | Mean U of O | Mean U of K | Mean U of V | Mean U of Rb | Mean U of Ag | Mean U of Au |
| --- | --- | --- | --- | --- | --- | --- |
| 0 | 0.0057 | 0.0044 | 0.0022 | 0.0029 | 0.0033 | 0.0016 |
| 100 | 0.0135 | 0.0102 | 0.0065 | 0.0104 | 0.0143 | 0.0066 |
| 200 | 0.0244 | 0.0189 | 0.0121 | 0.0201 | 0.0281 | 0.0129 |
| 300 | 0.0357 | 0.0279 | 0.0179 | 0.0299 | 0.0420 | 0.0193 |
| 400 | 0.0472 | 0.0370 | 0.0237 | 0.0398 | 0.0559 | 0.0257 |
| 600 | 0.0703 | 0.0553 | 0.0355 | 0.0596 | 0.0837 | 0.0386 |
| 900 | 0.1051 | 0.0827 | 0.0531 | 0.0893 | 0.1256 | 0.0578 |

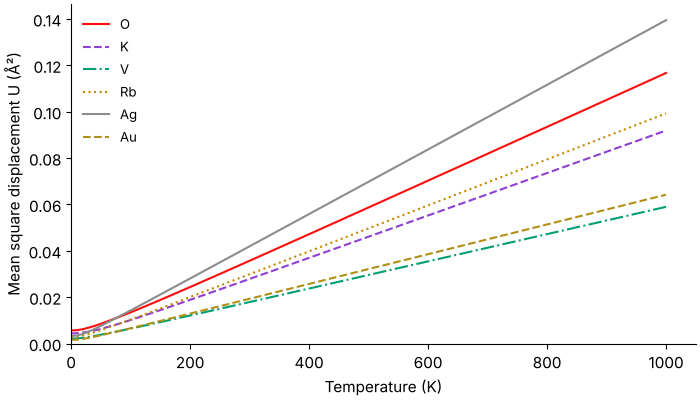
The harmonic mean square displacement along one direction in S731, averaged over directions and over each element's atoms. What remains at 0 K is zero-point motion.

#### The strongest X-ray line, worked through

For 1 −3 1, d = 3.1123 Å, so 2θ = 28.66° and sin θ/λ = 0.1607 per Å. Each element's sum is over its atoms in the calculated cell of 40, and holds their phases and thermal factors.

| Element | f (electrons) | Sum, real part | Imaginary part |
| --- | --- | --- | --- |
| O | 6.29 | −1.453 | 1.689 |
| K | 14.92 | −2.291 | −0.493 |
| V | 18.29 | −6.035 | 0.181 |
| Rb | 31.18 | −0.814 | −0.518 |
| Ag | 40.52 | −2.469 | 0.508 |
| Au | 70.52 | −0.913 | 0.301 |

Adding f times each sum gives |F| = 345.1 electrons. The line's strength is |F|² times the number of equivalent reflections, 2, times the Lorentz and polarisation factor (1 + cos²2θ)/(sin²θ·cos θ) = 29.8. Neutrons have the same form without the factor 1 + cos²2θ.

#### Lines

From 2θ = 3.1° to 70°, 449 distinct reflections reach 1% of the strongest for X-rays or for neutrons. These are the 150 strongest. Reflections that overlap are listed apart.

| h k l | d (Å) | 2θ (°) | Equivalents | X-ray F (electrons) | X-ray strength (strongest = 100) | Neutron F (fm) | Neutron strength (strongest = 100) |
| --- | --- | --- | --- | --- | --- | --- | --- |
| 1 −1 0 | 7.8427 | 11.27 | 2 | 59.4 | 20.3 | 6.3 | 5.9 |
| 0 0 1 | 7.8368 | 11.28 | 2 | 51.5 | 15.2 | 4.6 | 3.2 |
| 0 1 −1 | 7.5840 | 11.66 | 2 | 84.6 | 38.5 | 6.7 | 6.3 |
| 0 1 0 | 7.4360 | 11.89 | 2 | 113.7 | 66.8 | 13.7 | 25.4 |
| 1 0 −1 | 7.4226 | 11.91 | 2 | 114.4 | 67.4 | 11.7 | 18.4 |
| −1 1 1 | 5.4334 | 16.30 | 2 | 95.4 | 24.8 | 6.7 | 3.3 |
| 1 1 −1 | 5.0900 | 17.41 | 2 | 105.8 | 26.6 | 8.6 | 4.7 |
| 1 −2 1 | 4.5112 | 19.66 | 2 | 101.0 | 18.9 | 11.1 | 6.1 |
| 0 1 −2 | 4.5059 | 19.69 | 2 | 86.0 | 13.6 | 8.8 | 3.9 |
| 1 −2 0 | 4.4207 | 20.07 | 2 | 93.6 | 15.5 | 10.3 | 5.1 |
| 1 1 −2 | 4.2712 | 20.78 | 2 | 65.5 | 7.1 | 7.3 | 2.4 |
| 2 0 0 | 3.7778 | 23.53 | 2 | 15.5 | 0.3 | 14.3 | 7.3 |
| 2 −1 1 | 3.5341 | 25.18 | 2 | 103.9 | 11.9 | 19.3 | 11.6 |
| −1 2 1 | 3.4146 | 26.08 | 2 | 202.9 | 42.2 | 27.9 | 22.5 |
| −2 1 2 | 3.4107 | 26.11 | 2 | 248.4 | 63.2 | 35.0 | 35.4 |
| 1 −3 1 | 3.1123 | 28.66 | 2 | 345.1 | 100.0 | 43.0 | 44.8 |
| 1 1 −3 | 3.1069 | 28.71 | 2 | 310.7 | 80.8 | 31.5 | 24.0 |
| 1 1 1 | 3.1030 | 28.75 | 2 | 287.8 | 69.1 | 30.2 | 22.0 |
| −3 1 1 | 3.1005 | 28.77 | 2 | 257.9 | 55.4 | 32.1 | 24.8 |
| 1 −3 2 | 2.9262 | 30.53 | 2 | 75.9 | 4.2 | 18.1 | 7.0 |
| 2 0 1 | 2.9155 | 30.64 | 2 | 93.7 | 6.4 | 22.6 | 10.9 |
| 3 −1 0 | 2.9148 | 30.65 | 2 | 91.2 | 6.0 | 36.7 | 28.8 |
| 0 2 1 | 2.8561 | 31.29 | 2 | 19.5 | 0.3 | 22.7 | 10.6 |
| 2 −2 2 | 2.8303 | 31.59 | 2 | 333.8 | 76.0 | 51.9 | 54.4 |
| 0 3 −2 | 2.8171 | 31.74 | 2 | 145.9 | 14.4 | 21.7 | 9.4 |
| 1 2 −3 | 2.8144 | 31.77 | 2 | 174.2 | 20.4 | 14.6 | 4.2 |
| 2 1 0 | 2.8078 | 31.85 | 2 | 195.1 | 25.5 | 11.7 | 2.7 |
| 3 0 −1 | 2.8062 | 31.86 | 2 | 194.6 | 25.3 | 19.6 | 7.6 |
| 0 3 −1 | 2.7939 | 32.01 | 2 | 19.0 | 0.2 | 22.5 | 10.0 |
| −2 2 2 | 2.7167 | 32.94 | 2 | 212.6 | 28.1 | 43.8 | 35.8 |
| 2 −3 2 | 2.6481 | 33.82 | 2 | 76.0 | 3.4 | 44.1 | 34.6 |
| 1 −2 3 | 2.6466 | 33.84 | 2 | 75.6 | 3.4 | 49.6 | 43.7 |
| 3 −2 1 | 2.6426 | 33.89 | 2 | 153.8 | 13.8 | 60.7 | 65.3 |
| 2 −1 2 | 2.6423 | 33.90 | 2 | 162.1 | 15.4 | 60.4 | 64.6 |
| −2 3 1 | 2.5591 | 35.04 | 2 | 62.7 | 2.1 | 30.2 | 15.2 |
| −1 2 2 | 2.5572 | 35.06 | 2 | 54.5 | 1.6 | 35.9 | 21.5 |
| −2 1 3 | 2.5561 | 35.08 | 2 | 76.0 | 3.1 | 28.9 | 13.9 |
| 2 2 −2 | 2.5450 | 35.24 | 2 | 105.1 | 5.9 | 43.2 | 30.8 |
| 3 0 0 | 2.5186 | 35.62 | 2 | 110.1 | 6.4 | 31.7 | 16.3 |
| 3 −3 1 | 2.5110 | 35.73 | 2 | 86.9 | 3.9 | 52.4 | 44.2 |
| 0 3 0 | 2.4787 | 36.21 | 2 | 92.6 | 4.3 | 64.1 | 64.4 |
| 1 −3 3 | 2.4776 | 36.23 | 2 | 28.8 | 0.4 | 64.7 | 65.6 |
| 3 0 −3 | 2.4742 | 36.28 | 2 | 85.1 | 3.7 | 60.8 | 57.7 |
| 3 −1 1 | 2.4697 | 36.35 | 2 | 95.7 | 4.6 | 56.6 | 49.8 |
| −3 3 1 | 2.4500 | 36.65 | 2 | 69.7 | 2.4 | 29.6 | 13.5 |
| 2 2 −3 | 2.4215 | 37.10 | 2 | 64.7 | 2.0 | 47.7 | 34.2 |
| 2 2 −1 | 2.4196 | 37.13 | 2 | 67.9 | 2.2 | 46.1 | 31.9 |
| 3 1 −2 | 2.4180 | 37.15 | 2 | 55.1 | 1.5 | 25.7 | 9.9 |
| 2 −4 1 | 2.3292 | 38.62 | 2 | 91.5 | 3.7 | 56.2 | 44.0 |
| −4 2 1 | 2.3218 | 38.75 | 2 | 73.8 | 2.4 | 56.6 | 44.4 |
| 1 3 −1 | 2.3063 | 39.02 | 2 | 49.7 | 1.1 | 40.1 | 22.0 |
| 1 2 −4 | 2.2904 | 39.30 | 2 | 122.7 | 6.4 | 23.3 | 7.3 |
| 2 1 1 | 2.2857 | 39.39 | 2 | 68.5 | 2.0 | 28.1 | 10.7 |
| 1 −4 1 | 2.2733 | 39.61 | 2 | 122.3 | 6.2 | 65.0 | 56.2 |
| 2 1 −4 | 2.2690 | 39.69 | 2 | 136.3 | 7.7 | 83.8 | 93.3 |
| 1 2 1 | 2.2678 | 39.71 | 2 | 165.8 | 11.3 | 86.8 | 100.0 |
| −4 1 2 | 2.2653 | 39.76 | 2 | 128.7 | 6.8 | 54.1 | 38.7 |
| 2 −4 2 | 2.2556 | 39.94 | 2 | 34.5 | 0.5 | 32.7 | 14.0 |
| 0 2 −4 | 2.2530 | 39.99 | 2 | 19.9 | 0.2 | 38.1 | 19.0 |
| 2 0 2 | 2.2485 | 40.07 | 2 | 71.3 | 2.1 | 48.3 | 30.4 |
| 2 −3 3 | 2.2120 | 40.76 | 2 | 85.3 | 2.8 | 38.7 | 19.0 |
| 2 −4 0 | 2.2104 | 40.79 | 2 | 165.4 | 10.7 | 69.7 | 61.4 |
| 3 −2 2 | 2.2085 | 40.83 | 2 | 112.4 | 4.9 | 33.4 | 14.0 |
| 2 0 −4 | 2.2065 | 40.87 | 2 | 147.8 | 8.5 | 76.5 | 73.7 |
| 0 2 2 | 2.2065 | 40.87 | 2 | 103.2 | 4.1 | 62.7 | 49.5 |
| −4 2 2 | 2.2048 | 40.90 | 2 | 109.8 | 4.7 | 59.1 | 43.9 |
| 3 −4 1 | 2.1812 | 41.36 | 2 | 70.9 | 1.9 | 50.0 | 30.8 |
| 0 1 −4 | 2.1787 | 41.41 | 2 | 65.0 | 1.6 | 49.9 | 30.6 |
| 4 −3 0 | 2.1775 | 41.43 | 2 | 156.6 | 9.2 | 42.0 | 21.6 |
| 1 0 3 | 2.1770 | 41.44 | 2 | 116.6 | 5.1 | 54.7 | 36.8 |
| 1 0 −4 | 2.1544 | 41.90 | 2 | 69.6 | 1.8 | 25.1 | 7.6 |
| −4 3 1 | 2.1540 | 41.91 | 2 | 13.7 | 0.1 | 35.7 | 15.4 |
| 0 1 3 | 2.1538 | 41.91 | 2 | 109.0 | 4.4 | 27.0 | 8.8 |
| 0 3 −4 | 2.1344 | 42.31 | 2 | 61.1 | 1.3 | 36.7 | 15.9 |
| −2 2 3 | 2.1341 | 42.32 | 2 | 52.5 | 1.0 | 25.3 | 7.6 |
| 2 2 0 | 2.1331 | 42.34 | 2 | 160.0 | 9.2 | 16.4 | 3.2 |
| 4 0 −2 | 2.1310 | 42.38 | 2 | 186.1 | 12.4 | 34.0 | 13.7 |
| 3 0 1 | 2.1277 | 42.45 | 2 | 38.0 | 0.5 | 26.5 | 8.3 |
| 4 −1 0 | 2.1273 | 42.46 | 2 | 53.4 | 1.0 | 33.4 | 13.2 |
| 0 4 −1 | 2.0510 | 44.12 | 2 | 25.5 | 0.2 | 47.3 | 24.6 |
| 2 −1 3 | 2.0457 | 44.24 | 2 | 115.7 | 4.3 | 27.9 | 8.5 |
| 4 0 −3 | 2.0454 | 44.25 | 2 | 54.3 | 1.0 | 57.1 | 35.6 |
| 2 3 −2 | 2.0018 | 45.26 | 2 | 189.6 | 11.1 | 57.4 | 34.7 |
| 3 2 −3 | 2.0005 | 45.29 | 2 | 176.9 | 9.6 | 79.6 | 66.6 |
| 4 −4 0 | 1.9607 | 46.27 | 2 | 182.2 | 9.7 | 20.0 | 4.1 |
| 0 0 4 | 1.9592 | 46.30 | 2 | 180.9 | 9.6 | 7.4 | 0.5 |
| 4 −4 1 | 1.9207 | 47.29 | 2 | 71.0 | 1.4 | 28.2 | 7.8 |
| 0 4 −4 | 1.8960 | 47.94 | 2 | 188.6 | 9.6 | 41.8 | 16.7 |
| 4 0 0 | 1.8889 | 48.13 | 2 | 123.3 | 4.1 | 37.8 | 13.6 |
| 2 3 −4 | 1.8883 | 48.15 | 2 | 106.8 | 3.1 | 38.8 | 14.2 |
| 4 1 −2 | 1.8841 | 48.26 | 2 | 100.1 | 2.7 | 28.2 | 7.5 |
| 4 1 −3 | 1.8780 | 48.43 | 2 | 108.9 | 3.1 | 28.1 | 7.4 |
| 0 4 0 | 1.8590 | 48.96 | 2 | 136.2 | 4.8 | 29.3 | 7.9 |
| 3 −5 1 | 1.8320 | 49.73 | 2 | 86.3 | 1.9 | 33.8 | 10.2 |
| 1 1 −5 | 1.8292 | 49.81 | 2 | 76.3 | 1.4 | 38.2 | 13.1 |
| 1 1 3 | 1.8276 | 49.86 | 2 | 75.3 | 1.4 | 28.0 | 7.0 |
| 1 −5 2 | 1.8272 | 49.87 | 2 | 51.3 | 0.7 | 33.0 | 9.7 |
| 2 2 −5 | 1.8241 | 49.96 | 2 | 94.8 | 2.2 | 31.3 | 8.7 |
| −3 3 3 | 1.8111 | 50.34 | 2 | 197.1 | 9.4 | 78.7 | 54.5 |
| 1 4 −1 | 1.7762 | 51.40 | 2 | 175.4 | 7.1 | 19.3 | 3.2 |
| 4 1 −4 | 1.7735 | 51.49 | 2 | 173.5 | 6.9 | 17.1 | 2.5 |
| −4 3 3 | 1.7609 | 51.88 | 2 | 63.6 | 0.9 | 29.8 | 7.4 |
| −3 2 4 | 1.7609 | 51.88 | 2 | 72.1 | 1.2 | 35.1 | 10.3 |
| 2 −5 0 | 1.7441 | 52.42 | 2 | 205.1 | 9.3 | 41.5 | 14.1 |
| 0 3 2 | 1.7413 | 52.51 | 2 | 220.2 | 10.7 | 30.1 | 7.5 |
| 3 0 −5 | 1.7408 | 52.53 | 2 | 215.5 | 10.2 | 29.1 | 6.9 |
| −5 2 3 | 1.7394 | 52.57 | 2 | 233.5 | 12.0 | 50.5 | 20.8 |
| −4 2 4 | 1.7054 | 53.70 | 2 | 74.5 | 1.2 | 35.0 | 9.7 |
| 2 3 −5 | 1.7031 | 53.78 | 2 | 68.0 | 1.0 | 30.1 | 7.2 |
| −5 4 1 | 1.6992 | 53.92 | 2 | 68.3 | 1.0 | 29.8 | 7.0 |
| 3 3 −3 | 1.6967 | 54.00 | 2 | 195.1 | 7.9 | 32.6 | 8.3 |
| 1 −3 5 | 1.6835 | 54.46 | 2 | 195.3 | 7.7 | 34.3 | 9.1 |
| 1 −5 4 | 1.6750 | 54.76 | 2 | 88.8 | 1.6 | 34.3 | 9.0 |
| 4 0 1 | 1.6686 | 54.99 | 2 | 83.1 | 1.4 | 36.1 | 9.9 |
| 5 −1 0 | 1.6683 | 55.00 | 2 | 62.7 | 0.8 | 33.5 | 8.6 |
| 0 5 −4 | 1.6373 | 56.13 | 2 | 125.8 | 3.0 | 46.4 | 15.9 |
| 1 4 −5 | 1.6364 | 56.16 | 2 | 106.6 | 2.1 | 31.4 | 7.3 |
| 5 −5 1 | 1.5503 | 59.59 | 2 | 67.3 | 0.7 | 31.6 | 6.7 |
| 5 0 0 | 1.5111 | 61.29 | 2 | 18.7 | 0.1 | 35.0 | 7.9 |
| 1 −6 3 | 1.5070 | 61.48 | 2 | 160.3 | 4.0 | 32.9 | 6.9 |
| 0 3 −6 | 1.5020 | 61.71 | 2 | 30.0 | 0.1 | 51.7 | 17.0 |
| 3 0 3 | 1.4990 | 61.84 | 2 | 54.5 | 0.5 | 53.2 | 18.0 |
| 0 5 0 | 1.4872 | 62.39 | 2 | 83.9 | 1.0 | 36.9 | 8.5 |
| 4 −6 2 | 1.4848 | 62.50 | 2 | 78.7 | 0.9 | 49.2 | 15.2 |
| 0 2 −6 | 1.4829 | 62.59 | 2 | 72.0 | 0.8 | 53.7 | 18.0 |
| 6 −4 0 | 1.4813 | 62.66 | 2 | 76.3 | 0.9 | 43.7 | 11.9 |
| 2 0 4 | 1.4812 | 62.67 | 2 | 15.0 | 0.0 | 33.3 | 6.9 |
| 2 0 −6 | 1.4611 | 63.64 | 2 | 22.1 | 0.1 | 39.3 | 9.4 |
| 0 2 4 | 1.4606 | 63.66 | 2 | 40.2 | 0.2 | 47.2 | 13.6 |
| 1 5 −5 | 1.4576 | 63.80 | 2 | 138.9 | 2.7 | 50.5 | 15.5 |
| −6 1 1 | 1.4556 | 63.90 | 2 | 116.3 | 1.9 | 33.5 | 6.8 |
| 5 1 −1 | 1.4528 | 64.04 | 2 | 164.1 | 3.8 | 44.6 | 12.0 |
| 3 4 −4 | 1.4431 | 64.52 | 2 | 103.3 | 1.5 | 38.3 | 8.8 |
| 3 3 −6 | 1.4237 | 65.51 | 2 | 69.9 | 0.7 | 38.3 | 8.6 |
| 3 3 0 | 1.4220 | 65.60 | 2 | 87.8 | 1.0 | 41.0 | 9.8 |
| 6 −4 1 | 1.4171 | 65.85 | 2 | 76.0 | 0.8 | 35.9 | 7.5 |
| 4 −4 4 | 1.4152 | 65.96 | 2 | 170.5 | 3.8 | 76.4 | 33.8 |
| 6 0 −2 | 1.4031 | 66.60 | 2 | 88.7 | 1.0 | 35.2 | 7.1 |
| 2 5 −4 | 1.3984 | 66.85 | 2 | 117.7 | 1.8 | 41.8 | 9.9 |
| −6 4 3 | 1.3810 | 67.81 | 2 | 114.7 | 1.6 | 45.2 | 11.4 |
| 5 −6 2 | 1.3782 | 67.96 | 2 | 61.4 | 0.5 | 34.9 | 6.8 |
| 6 −5 1 | 1.3766 | 68.05 | 2 | 28.5 | 0.1 | 41.6 | 9.6 |
| 5 −3 3 | 1.3621 | 68.88 | 2 | 103.8 | 1.3 | 48.1 | 12.6 |
| −4 4 4 | 1.3584 | 69.09 | 2 | 104.1 | 1.3 | 46.5 | 11.8 |
| 5 2 −2 | 1.3553 | 69.27 | 2 | 115.4 | 1.6 | 40.6 | 8.9 |
| 0 6 −5 | 1.3500 | 69.58 | 2 | 91.1 | 1.0 | 36.4 | 7.1 |
| −6 5 2 | 1.3489 | 69.65 | 2 | 147.8 | 2.6 | 46.5 | 11.6 |
| −2 1 6 | 1.3487 | 69.66 | 2 | 101.1 | 1.2 | 42.4 | 9.6 |
| −1 2 5 | 1.3486 | 69.66 | 2 | 143.6 | 2.4 | 52.3 | 14.7 |
| 6 0 −1 | 1.3447 | 69.89 | 2 | 82.0 | 0.8 | 38.8 | 8.1 |

### Limits

As a test, six supercells were drawn from the harmonic phonons' own distribution of displacements, with zero-point motion. This is the rms force that the harmonic constants miss in them, as a share of the whole, at the first of 100, 300 and 600 K where it passes 40%. The test's supercell is smaller than the phonons', and has harmonic constants of its own. A large share need not shift an element's mean frequency much.

| T (K) | All atoms of S731 | O | K | V | Rb | Ag | Au |
| --- | --- | --- | --- | --- | --- | --- | --- |
| 300 | 40% | 46% | 64% | 31% | 60% | 61% | 37% |

Texture, absorption, anomalous scattering and diffuse scattering are left out. With the force constants interpolated between the supercell's own wave vectors, S731 has imaginary modes down to 0.45i THz, which are left out of any sum that meets them. At q = (2/11, −1/11, −2/11) in the conventional cell's reciprocal axes, interpolation gives 0.45i THz, and a supercell that holds that wave vector gives 0.28 THz. So that mode is an artefact of the interpolation. False softness tends to overstate the atoms' thermal motion, and makes other values that hang on the lowest modes less sure. In S731 40% of the rms force at 300 K isn't harmonic, so its values at that temperature and above are rough. No separate long-range electric term is added to the phonons, so the splitting of longitudinal from transverse optical modes is missing at Γ and rough near it.

Relaxed in the learned potential, S731 has the same structure as S751, with no atom over 0.01 Å from its counterpart. So the thermal motion and expansion here are that one structure's, and can't tell those polymorphs apart.

## Local structure and the atoms' vibrations of polymorph S731

The phonons here are calculated in the learned interatomic potential that was used for the structure search.

Total scattering and X-ray absorption fine structure see distances between atoms, blurred by vibration. Neighbours tend to move together, so the blur is less than their separate motions would give. For two atoms joined by the unit vector d, the mean square relative displacement is σ² = d·U₁·d + d·U₂·d − 2⟨(d·u₁)(d·u₂)⟩, where U is an atom's own mean square displacement and the last term is summed over all the phonons with their phases.

### Polymorph S731

The phonons are the learned potential's, from a supercell of 2600 atoms and a mesh of 8×8×8 wave vectors. Distances are those of its static structure, with no thermal expansion.

#### Near contacts

Each row is a set of contacts that symmetry makes equal, in the first shell of its two elements. Two elements are listed if their shortest distance is within 1.25 times the larger of their nearest-neighbour distances. A shell ends at the widest gap in their distances that begins within 1.35 times the shortest. σ² is in Å². The last column is the share of the two atoms' separate motion at 300 K that their moving together removes.

| Pair | Length (Å) | In the primitive cell | σ² at 20 K | σ² at 100 K | σ² at 200 K | σ² at 300 K | σ² at 450 K | σ² at 600 K | Correlation |
| --- | --- | --- | --- | --- | --- | --- | --- | --- | --- |
| K–O | 2.694 | 1 | 0.0062 | 0.0076 | 0.0111 | 0.0154 | 0.0221 | 0.0290 | 57% |
| K–O | 2.701 | 1 | 0.0059 | 0.0080 | 0.0127 | 0.0179 | 0.0261 | 0.0343 | 59% |
| K–O | 2.730 | 1 | 0.0069 | 0.0091 | 0.0143 | 0.0201 | 0.0293 | 0.0386 | 58% |
| K–O | 2.741 | 1 | 0.0076 | 0.0100 | 0.0157 | 0.0222 | 0.0323 | 0.0426 | 58% |
| K–O | 2.744 | 1 | 0.0065 | 0.0089 | 0.0139 | 0.0195 | 0.0284 | 0.0374 | 53% |
| K–O | 2.791 | 1 | 0.0070 | 0.0094 | 0.0148 | 0.0209 | 0.0304 | 0.0401 | 51% |
| K–O | 2.793 | 1 | 0.0080 | 0.0113 | 0.0181 | 0.0258 | 0.0378 | 0.0499 | 51% |
| K–O | 2.797 | 1 | 0.0077 | 0.0113 | 0.0185 | 0.0265 | 0.0388 | 0.0512 | 58% |
| K–O | 2.821 | 1 | 0.0077 | 0.0122 | 0.0208 | 0.0299 | 0.0440 | 0.0582 | 42% |
| K–O | 2.850 | 1 | 0.0102 | 0.0172 | 0.0299 | 0.0434 | 0.0642 | 0.0851 | 43% |
| K–O | 2.866 | 1 | 0.0082 | 0.0132 | 0.0227 | 0.0329 | 0.0485 | 0.0642 | 36% |
| K–O | 2.877 | 1 | 0.0087 | 0.0128 | 0.0214 | 0.0307 | 0.0451 | 0.0597 | 54% |
| K–O | 2.925 | 1 | 0.0099 | 0.0172 | 0.0300 | 0.0437 | 0.0645 | 0.0856 | 35% |
| K–O | 2.952 | 1 | 0.0102 | 0.0165 | 0.0286 | 0.0415 | 0.0612 | 0.0812 | 36% |
| K–O | 2.952 | 1 | 0.0125 | 0.0236 | 0.0427 | 0.0626 | 0.0929 | 0.1234 | 35% |
| K–O | 2.955 | 1 | 0.0099 | 0.0163 | 0.0282 | 0.0409 | 0.0604 | 0.0800 | 23% |
| K–O | 2.955 | 1 | 0.0090 | 0.0133 | 0.0222 | 0.0319 | 0.0470 | 0.0622 | 29% |
| K–O | 2.963 | 1 | 0.0109 | 0.0198 | 0.0350 | 0.0511 | 0.0757 | 0.1005 | 34% |
| K–O | 2.967 | 1 | 0.0110 | 0.0200 | 0.0356 | 0.0520 | 0.0770 | 0.1022 | 26% |
| K–O | 2.982 | 1 | 0.0103 | 0.0185 | 0.0327 | 0.0477 | 0.0707 | 0.0938 | 33% |
| K–O | 3.012 | 1 | 0.0114 | 0.0202 | 0.0359 | 0.0524 | 0.0776 | 0.1031 | 19% |
| K–O | 3.018 | 1 | 0.0159 | 0.0378 | 0.0709 | 0.1049 | 0.1564 | 0.2081 | 20% |
| K–O | 3.040 | 1 | 0.0112 | 0.0208 | 0.0370 | 0.0541 | 0.0802 | 0.1065 | 23% |
| K–O | 3.042 | 1 | 0.0104 | 0.0179 | 0.0312 | 0.0454 | 0.0671 | 0.0891 | 27% |
| K–O | 3.074 | 1 | 0.0113 | 0.0205 | 0.0364 | 0.0532 | 0.0789 | 0.1047 | 13% |
| K–O | 3.100 | 1 | 0.0163 | 0.0393 | 0.0739 | 0.1094 | 0.1632 | 0.2171 | 1% |
| K–O | 3.174 | 1 | 0.0159 | 0.0386 | 0.0724 | 0.1073 | 0.1599 | 0.2128 | −18% |
| V–O | 1.613 | 1 | 0.0014 | 0.0014 | 0.0014 | 0.0015 | 0.0016 | 0.0018 | 96% |
| V–O | 1.623 | 1 | 0.0014 | 0.0015 | 0.0015 | 0.0015 | 0.0016 | 0.0018 | 96% |
| V–O | 1.625 | 1 | 0.0014 | 0.0014 | 0.0014 | 0.0015 | 0.0016 | 0.0018 | 96% |
| V–O | 1.625 | 1 | 0.0014 | 0.0014 | 0.0015 | 0.0015 | 0.0016 | 0.0018 | 96% |
| V–O | 1.625 | 1 | 0.0014 | 0.0015 | 0.0015 | 0.0015 | 0.0016 | 0.0018 | 96% |
| V–O | 1.630 | 1 | 0.0015 | 0.0015 | 0.0015 | 0.0015 | 0.0016 | 0.0018 | 96% |
| V–O | 1.631 | 1 | 0.0015 | 0.0015 | 0.0015 | 0.0015 | 0.0017 | 0.0019 | 95% |
| V–O | 1.640 | 1 | 0.0015 | 0.0015 | 0.0015 | 0.0016 | 0.0017 | 0.0019 | 95% |
| V–O | 1.645 | 1 | 0.0015 | 0.0015 | 0.0015 | 0.0016 | 0.0017 | 0.0019 | 97% |
| V–O | 1.647 | 1 | 0.0015 | 0.0015 | 0.0015 | 0.0016 | 0.0017 | 0.0020 | 96% |
| V–O | 1.649 | 1 | 0.0015 | 0.0015 | 0.0016 | 0.0016 | 0.0018 | 0.0020 | 96% |
| V–O | 1.658 | 1 | 0.0015 | 0.0015 | 0.0015 | 0.0016 | 0.0017 | 0.0020 | 95% |
| V–O | 1.659 | 1 | 0.0016 | 0.0016 | 0.0016 | 0.0017 | 0.0018 | 0.0021 | 96% |
| V–O | 1.669 | 1 | 0.0016 | 0.0016 | 0.0016 | 0.0017 | 0.0018 | 0.0021 | 94% |
| V–O | 1.689 | 1 | 0.0015 | 0.0015 | 0.0016 | 0.0017 | 0.0019 | 0.0022 | 94% |
| V–O | 1.718 | 1 | 0.0017 | 0.0017 | 0.0018 | 0.0019 | 0.0021 | 0.0025 | 94% |
| V–O | 1.772 | 1 | 0.0019 | 0.0019 | 0.0020 | 0.0022 | 0.0026 | 0.0031 | 94% |
| V–O | 1.782 | 1 | 0.0020 | 0.0020 | 0.0021 | 0.0023 | 0.0027 | 0.0032 | 93% |
| V–O | 1.795 | 1 | 0.0019 | 0.0020 | 0.0021 | 0.0022 | 0.0027 | 0.0032 | 95% |
| V–O | 1.796 | 1 | 0.0020 | 0.0020 | 0.0021 | 0.0023 | 0.0027 | 0.0033 | 94% |
| V–O | 1.797 | 1 | 0.0020 | 0.0020 | 0.0021 | 0.0023 | 0.0027 | 0.0033 | 92% |
| V–O | 1.798 | 1 | 0.0020 | 0.0020 | 0.0021 | 0.0023 | 0.0028 | 0.0033 | 93% |
| V–O | 1.802 | 1 | 0.0020 | 0.0020 | 0.0021 | 0.0023 | 0.0027 | 0.0032 | 95% |
| V–O | 1.805 | 1 | 0.0020 | 0.0020 | 0.0021 | 0.0024 | 0.0028 | 0.0034 | 94% |
| V–O | 1.807 | 1 | 0.0020 | 0.0020 | 0.0021 | 0.0023 | 0.0028 | 0.0033 | 93% |
| V–O | 1.808 | 1 | 0.0020 | 0.0020 | 0.0021 | 0.0024 | 0.0028 | 0.0034 | 94% |
| V–O | 1.812 | 1 | 0.0020 | 0.0021 | 0.0022 | 0.0024 | 0.0028 | 0.0034 | 91% |
| V–O | 1.815 | 1 | 0.0020 | 0.0021 | 0.0022 | 0.0024 | 0.0029 | 0.0035 | 95% |
| V–O | 1.817 | 1 | 0.0021 | 0.0021 | 0.0022 | 0.0024 | 0.0029 | 0.0035 | 95% |
| V–O | 1.826 | 1 | 0.0021 | 0.0021 | 0.0023 | 0.0025 | 0.0030 | 0.0036 | 94% |
| V–O | 1.828 | 1 | 0.0021 | 0.0021 | 0.0022 | 0.0025 | 0.0030 | 0.0036 | 92% |
| V–O | 1.835 | 1 | 0.0021 | 0.0021 | 0.0023 | 0.0025 | 0.0031 | 0.0037 | 93% |
| Rb–O | 2.688 | 1 | 0.0038 | 0.0051 | 0.0078 | 0.0109 | 0.0157 | 0.0205 | 67% |
| Rb–O | 2.717 | 1 | 0.0039 | 0.0056 | 0.0090 | 0.0127 | 0.0183 | 0.0241 | 70% |
| Rb–O | 2.755 | 1 | 0.0053 | 0.0066 | 0.0099 | 0.0137 | 0.0198 | 0.0261 | 76% |
| Rb–O | 2.756 | 1 | 0.0054 | 0.0066 | 0.0098 | 0.0136 | 0.0196 | 0.0258 | 71% |
| Rb–O | 2.933 | 1 | 0.0074 | 0.0114 | 0.0191 | 0.0275 | 0.0405 | 0.0536 | 48% |
| Rb–O | 2.992 | 1 | 0.0075 | 0.0121 | 0.0206 | 0.0297 | 0.0438 | 0.0580 | 47% |
| Rb–O | 3.222 | 1 | 0.0129 | 0.0352 | 0.0670 | 0.0994 | 0.1484 | 0.1975 | −8% |
| Rb–O | 3.306 | 1 | 0.0237 | 0.0830 | 0.1624 | 0.2424 | 0.3629 | 0.4834 | −33% |
| Ag–O | 2.154 | 1 | 0.0028 | 0.0035 | 0.0049 | 0.0066 | 0.0092 | 0.0120 | 81% |
| Ag–O | 2.164 | 1 | 0.0031 | 0.0035 | 0.0046 | 0.0061 | 0.0084 | 0.0109 | 81% |
| Ag–O | 2.245 | 1 | 0.0040 | 0.0048 | 0.0067 | 0.0091 | 0.0130 | 0.0169 | 77% |
| Ag–O | 2.257 | 1 | 0.0034 | 0.0049 | 0.0076 | 0.0106 | 0.0153 | 0.0200 | 68% |
| Ag–O | 2.306 | 1 | 0.0042 | 0.0055 | 0.0084 | 0.0116 | 0.0167 | 0.0219 | 70% |
| Ag–O | 2.362 | 1 | 0.0044 | 0.0068 | 0.0112 | 0.0159 | 0.0232 | 0.0305 | 66% |
| Ag–O | 2.373 | 1 | 0.0044 | 0.0068 | 0.0112 | 0.0159 | 0.0232 | 0.0306 | 64% |
| Ag–O | 2.429 | 1 | 0.0057 | 0.0086 | 0.0142 | 0.0203 | 0.0297 | 0.0392 | 77% |
| Ag–O | 2.493 | 1 | 0.0064 | 0.0113 | 0.0194 | 0.0281 | 0.0413 | 0.0547 | 41% |
| Ag–O | 2.537 | 1 | 0.0072 | 0.0138 | 0.0243 | 0.0354 | 0.0524 | 0.0695 | 34% |
| Ag–O | 2.672 | 1 | 0.0098 | 0.0238 | 0.0446 | 0.0659 | 0.0981 | 0.1305 | 20% |
| Au–O | 1.990 | 1 | 0.0018 | 0.0019 | 0.0022 | 0.0026 | 0.0033 | 0.0042 | 92% |
| Au–O | 2.002 | 1 | 0.0020 | 0.0021 | 0.0023 | 0.0027 | 0.0034 | 0.0042 | 92% |

Where a shell is narrow, a measurement sees its thermal σ² and the static variance of its lengths added together. By kind, and split at any gap of over 0.2 Å, these are:

| Pair | Contacts in the primitive cell | Mean length (Å) | Static variance (Å²) | Thermal σ² at 20 K (Å²) | At 300 K | Range of lengths (Å) | Range of σ² at 300 K |
| --- | --- | --- | --- | --- | --- | --- | --- |
| K–O | 27 | 2.908 | 0.0164 | 0.0099 | 0.0446 | 2.694 to 3.174 | 0.0154 to 0.1094 |
| V–O | 32 | 1.726 | 0.0068 | 0.0018 | 0.0020 | 1.613 to 1.835 | 0.0015 to 0.0025 |
| Rb–O from 2.69 Å | 6 | 2.807 | 0.0129 | 0.0055 | 0.0180 | 2.688 to 2.992 | 0.0109 to 0.0297 |
| Rb–O from 3.22 Å | 2 | 3.264 | 0.0018 | 0.0183 | 0.1709 | 3.222 to 3.306 | 0.0994 to 0.2424 |
| Ag–O | 11 | 2.363 | 0.0235 | 0.0050 | 0.0205 | 2.154 to 2.672 | 0.0061 to 0.0659 |
| Au–O | 2 | 1.996 | 0.0000 | 0.0019 | 0.0026 | 1.990 to 2.002 | 0.0026 to 0.0027 |

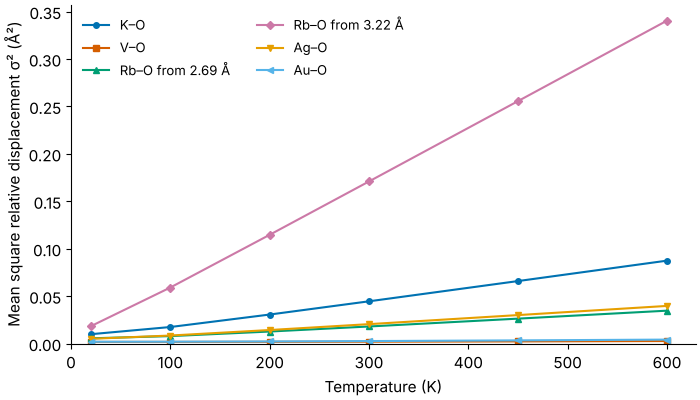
The mean σ² of each kind of near contact in S731. A stiff bond has a small value that rises slowly.

#### Pair distribution

Every pair within 13.5 Å adds a Gaussian of variance σ² at its distance. With ρᵢⱼ(r) the pairs of two elements per Å and per atom, each counted from both of its atoms, ρ the atoms per Å³ and w an element's weight, G(r) = Σ wᵢ·wⱼ·ρᵢⱼ(r)/(⟨w⟩²·r) − 4πr·ρ. Here ρ = 1/15.683. For X-rays w is taken as the atomic number, and for neutrons it is the natural element's scattering length in pymatgen's table. That length is negative for V, whose pairs with the other elements give negative peaks. At 300 K, in 1/Å²:

| r (Å) | X-rays | neutrons |
| --- | --- | --- |
| 1.20 | −0.96 | −0.96 |
| 1.30 | −1.04 | −1.04 |
| 1.40 | −1.12 | −1.12 |
| 1.50 | −1.19 | −1.20 |
| 1.60 | 0.46 | −1.59 |
| 1.70 | 0.05 | −1.61 |
| 1.80 | 0.73 | −1.83 |
| 1.90 | −0.99 | −1.42 |
| 2.00 | −0.72 | −0.67 |
| 2.10 | −1.21 | −1.08 |
| 2.20 | −1.09 | −0.86 |
| 2.30 | −1.18 | −0.94 |
| 2.40 | −1.34 | −1.12 |
| 2.50 | −1.39 | −1.04 |
| 2.60 | −1.09 | 0.28 |
| 2.70 | −0.45 | 2.88 |
| 2.80 | 0.06 | 4.86 |
| 2.90 | 0.07 | 4.10 |
| 3.00 | −0.32 | 1.66 |
| 3.10 | −0.60 | 0.44 |
| 3.20 | −0.46 | 0.15 |
| 3.30 | 0.57 | 0.05 |
| 3.40 | 1.73 | −0.06 |
| 3.50 | 1.74 | −0.23 |
| 3.60 | 1.78 | −0.48 |
| 3.70 | 1.51 | −0.73 |
| 3.80 | 1.23 | −0.91 |
| 3.90 | 0.97 | −0.95 |
| 4.00 | 0.70 | −0.90 |
| 4.10 | 0.65 | −0.93 |
| 4.20 | 0.83 | −0.86 |
| 4.30 | 0.96 | −0.75 |
| 4.40 | 0.79 | −0.64 |
| 4.50 | 0.44 | −0.41 |
| 4.60 | 0.01 | −0.06 |
| 4.70 | −0.52 | 0.26 |
| 4.80 | −1.00 | 0.46 |
| 4.90 | −1.32 | 0.57 |
| 5.00 | −1.48 | 0.64 |
| 5.10 | −1.55 | 0.63 |
| 5.20 | −1.55 | 0.48 |
| 5.30 | −1.50 | 0.29 |
| 5.40 | −1.35 | 0.26 |
| 5.50 | −1.14 | 0.40 |
| 5.60 | −0.95 | 0.54 |
| 5.70 | −0.76 | 0.56 |
| 5.80 | −0.46 | 0.41 |
| 5.90 | −0.10 | 0.11 |
| 6.00 | 0.19 | −0.22 |
| 6.10 | 0.36 | −0.50 |
| 6.20 | 0.35 | −0.70 |
| 6.30 | 0.22 | −0.77 |
| 6.40 | 0.13 | −0.73 |
| 6.50 | 0.17 | −0.63 |
| 6.60 | 0.30 | −0.53 |
| 6.70 | 0.48 | −0.48 |
| 6.80 | 0.73 | −0.38 |
| 6.90 | 1.01 | −0.20 |
| 7.00 | 1.25 | 0.03 |
| 7.10 | 1.42 | 0.29 |
| 7.20 | 1.48 | 0.55 |
| 7.30 | 1.40 | 0.73 |
| 7.40 | 1.15 | 0.80 |
| 7.50 | 0.75 | 0.79 |
| 7.60 | 0.27 | 0.73 |
| 7.70 | −0.21 | 0.62 |
| 7.80 | −0.69 | 0.45 |
| 7.90 | −1.09 | 0.21 |
| 8.00 | −1.33 | −0.08 |

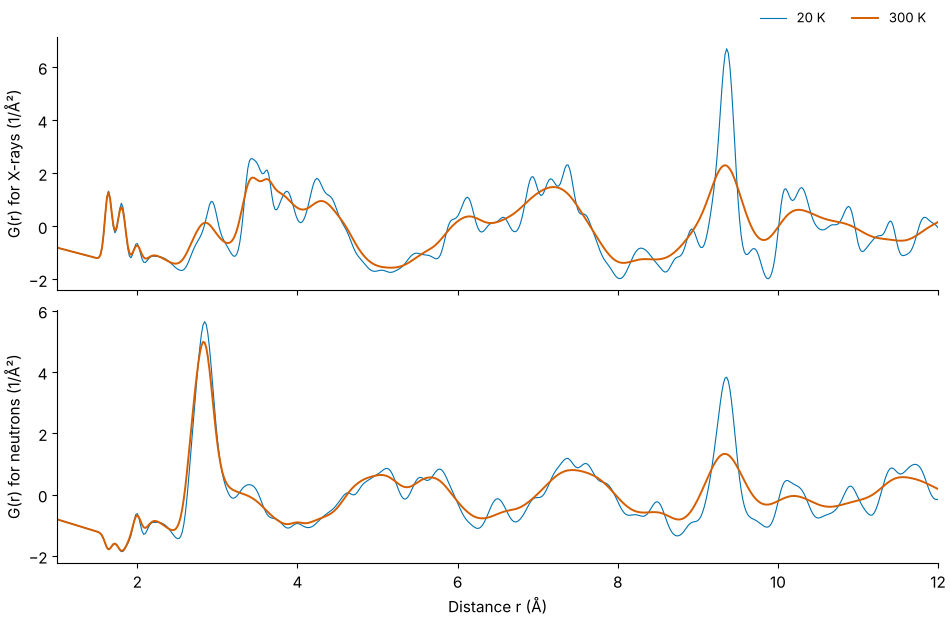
The reduced pair distribution function of S731 at 20 and 300 K, weighted for X-rays and for neutrons. The peaks' widths come from harmonic vibration alone, with no instrument's blur.

#### Kinetic energies and isotopes

An atom's kinetic energy K is half of its share of every mode's energy, and its mean force constant is its mass times its mean square angular frequency. K exceeds the classical 3kT/2 by an amount that, when hot, goes as the force constant over the mass, so among one element's sites the stiffest draws the heavy isotopes most. Modes too soft to count elsewhere are given their classical energy here. For a nominal isotope one unit heavier than the element's mean mass m, whether or not it has one, ln β = (K/kT − 3/2)/(m + 1), to first order in the mass. For the first site below at 300 K that is (54.627/25.852 − 1.5)/(16.00 + 1) = 36.06×10⁻³. Between two phases at equilibrium the difference of their 1000 ln β is the vibrational part of the fractionation, per thousand. In the heaviest elements the nucleus's size matters more.

| Element | Atoms | Nearest neighbour (Å) | K at 20 K (meV) | K at 300 K | K at 600 K | Force constant (N/m) | 1000 ln β at 300 K | At 600 K |
| --- | --- | --- | --- | --- | --- | --- | --- | --- |
| O | 1 | 1.630 | 35.844 | 54.627 | 86.881 | 254 | 36.06 | 10.61 |
| O | 1 | 1.659 | 37.799 | 54.410 | 86.548 | 242 | 35.57 | 10.23 |
| O | 1 | 1.658 | 37.645 | 55.052 | 87.067 | 258 | 37.03 | 10.82 |
| O | 1 | 1.795 | 38.322 | 54.560 | 86.528 | 240 | 35.91 | 10.21 |
| O | 1 | 1.625 | 37.842 | 55.439 | 87.385 | 268 | 37.91 | 11.18 |
| O | 1 | 1.807 | 38.890 | 54.398 | 86.340 | 234 | 35.54 | 9.99 |
| O | 1 | 1.782 | 39.545 | 54.757 | 86.544 | 239 | 36.36 | 10.23 |
| O | 1 | 1.613 | 38.167 | 55.313 | 87.301 | 266 | 37.63 | 11.09 |
| O | 1 | 1.772 | 39.244 | 54.877 | 86.685 | 244 | 36.63 | 10.39 |
| O | 1 | 1.625 | 37.000 | 55.249 | 87.294 | 266 | 37.48 | 11.08 |
| O | 1 | 1.718 | 41.107 | 55.694 | 87.129 | 256 | 38.49 | 10.89 |
| O | 1 | 1.649 | 36.988 | 54.294 | 86.549 | 243 | 35.31 | 10.23 |
| O | 1 | 1.669 | 39.303 | 55.120 | 86.942 | 253 | 37.19 | 10.68 |
| O | 1 | 1.645 | 37.306 | 54.639 | 86.785 | 250 | 36.09 | 10.50 |
| O | 1 | 1.623 | 37.263 | 54.955 | 87.065 | 259 | 36.81 | 10.82 |
| O | 1 | 1.802 | 39.195 | 54.646 | 86.499 | 238 | 36.11 | 10.18 |
| O | 1 | 1.640 | 36.809 | 54.768 | 86.942 | 255 | 36.38 | 10.68 |
| O | 1 | 1.812 | 39.893 | 54.579 | 86.369 | 234 | 35.96 | 10.03 |
| O | 1 | 1.797 | 39.291 | 54.707 | 86.528 | 239 | 36.25 | 10.21 |
| O | 1 | 1.689 | 39.535 | 56.114 | 87.698 | 276 | 39.45 | 11.54 |
| O | 1 | 1.796 | 40.073 | 54.770 | 86.510 | 238 | 36.39 | 10.19 |
| O | 1 | 1.631 | 36.988 | 54.885 | 87.024 | 258 | 36.65 | 10.77 |
| O | 1 | 1.625 | 36.350 | 54.650 | 86.898 | 255 | 36.12 | 10.63 |
| O | 1 | 1.647 | 37.668 | 54.770 | 86.848 | 252 | 36.39 | 10.57 |
| K | 1 | 2.694 | 10.660 | 39.892 | 78.119 | 35 | 1.07 | 0.27 |
| K | 1 | 2.701 | 11.483 | 40.023 | 78.185 | 39 | 1.20 | 0.30 |
| K | 1 | 2.730 | 11.276 | 40.016 | 78.182 | 39 | 1.19 | 0.30 |
| V | 1 | 1.630 | 37.537 | 54.559 | 86.603 | 775 | 11.75 | 3.37 |
| V | 1 | 1.625 | 36.947 | 54.286 | 86.455 | 763 | 11.55 | 3.31 |
| V | 1 | 1.613 | 36.977 | 54.102 | 86.306 | 748 | 11.41 | 3.26 |
| V | 1 | 1.625 | 36.747 | 54.250 | 86.451 | 763 | 11.52 | 3.31 |
| V | 1 | 1.623 | 37.212 | 54.434 | 86.535 | 769 | 11.66 | 3.34 |
| V | 1 | 1.640 | 37.507 | 54.503 | 86.574 | 772 | 11.71 | 3.36 |
| V | 1 | 1.625 | 37.819 | 54.513 | 86.553 | 770 | 11.72 | 3.35 |
| V | 1 | 1.631 | 37.163 | 54.425 | 86.544 | 771 | 11.65 | 3.35 |
| Rb | 1 | 2.688 | 8.963 | 39.621 | 77.981 | 58 | 0.38 | 0.10 |
| Ag | 1 | 2.154 | 7.709 | 39.651 | 78.003 | 77 | 0.31 | 0.08 |
| Ag | 1 | 2.306 | 6.546 | 39.257 | 77.798 | 42 | 0.17 | 0.04 |
| Ag | 1 | 2.245 | 7.905 | 39.543 | 77.944 | 67 | 0.27 | 0.07 |
| Au | 1 | 1.990 | 8.760 | 39.959 | 78.170 | 195 | 0.23 | 0.06 |

### Limits

As a test, six supercells were drawn from the harmonic phonons' own distribution of displacements, with zero-point motion. This is the rms force that the harmonic constants miss in them, as a share of the whole, at the first of 100, 300 and 600 K where it passes 40%. The test's supercell is smaller than the phonons', and has harmonic constants of its own. A large share need not shift an element's mean frequency much.

| T (K) | All atoms of S731 | O | K | V | Rb | Ag | Au |
| --- | --- | --- | --- | --- | --- | --- | --- |
| 300 | 40% | 46% | 64% | 31% | 60% | 61% | 37% |

The motion is harmonic, so the peaks are symmetric. These values have no error bar of their own. With the force constants interpolated between the supercell's own wave vectors, S731 has imaginary modes down to 0.45i THz, which are left out of any sum that meets them. At q = (2/11, −1/11, −2/11) in the conventional cell's reciprocal axes, interpolation gives 0.45i THz, and a supercell that holds that wave vector gives 0.28 THz. So that mode is an artefact of the interpolation. False softness tends to overstate the atoms' thermal motion, and makes other values that hang on the lowest modes less sure. In S731 40% of the rms force at 300 K isn't harmonic, so its values at that temperature and above are rough. No separate long-range electric term is added to the phonons, so the splitting of longitudinal from transverse optical modes is missing at Γ and rough near it. The K–O shell has no clear end, as the next distance after 3.174 Å is 3.377 Å. The Rb–O shell has no clear end, as the next distance after 3.306 Å is 3.744 Å. The Ag–O shell has no clear end, as the next distance after 2.672 Å is 2.856 Å.

Relaxed in the learned potential, S731 has the same structure as S751, with no atom over 0.01 Å from its counterpart. So these values are that one structure's, and can't tell those polymorphs apart.

## Optical properties of K3RbV8Ag3AuO24 in polymorph S731

It is one ordered structure, in space group P1.

#### Set-up

The cell has 40 atoms, and these vectors in Å, which fix the axes x, y and z and all fractional coordinates: a₁ = (9.1404, -0.0137, -0.0700); a₂ = (-2.3049, 9.1066, 0.1208); a₃ = (-3.9456, -4.0850, 7.3564). The ground state is that of r²SCAN+rVV10 in VASP, at 600 eV on a 3×2×3 mesh, with 360 valence electrons.

```
       N       E                     dE             d eps       ncg     rms          rms(c)
DAV:   1    -0.556945502033E+03   -0.55695E+03   -0.56776E+01  8400   0.123E+02    0.117E+02
DAV:   2    -0.748578069420E+03   -0.19163E+03   -0.86756E+02  8115   0.644E+02    0.113E+02
DAV:   3    -0.579347427596E+03    0.16923E+03   -0.37819E+02  8565   0.161E+02    0.601E+01
DAV:   4    -0.529669661106E+03    0.49678E+02   -0.73852E+01  8835   0.738E+01    0.424E+01
DAV:   5    -0.500667382321E+03    0.29002E+02   -0.67493E+01  8340   0.723E+01    0.201E+01
DAV:   6    -0.499138528589E+03    0.15289E+01   -0.24227E+01  8550   0.515E+01    0.132E+01
DAV:   7    -0.498678483919E+03    0.46004E+00   -0.91769E+00  8505   0.306E+01    0.784E+00
DAV:   8    -0.498607746396E+03    0.70738E-01   -0.18791E+00  8715   0.146E+01    0.631E+00
DAV:   9    -0.498567672167E+03    0.40074E-01   -0.20538E+00  7920   0.236E+01    0.404E+00
DAV:  10    -0.498451528831E+03    0.11614E+00   -0.58453E-01  8625   0.593E+00    0.263E+00
DAV:  11    -0.498288293749E+03    0.16324E+00   -0.21361E-01  7155   0.823E+00    0.616E-01
DAV:  12    -0.498303565915E+03   -0.15272E-01   -0.19601E-01  8925   0.194E+00    0.582E-01
DAV:  13    -0.498304295616E+03   -0.72970E-03   -0.16599E-02  8775   0.112E+00    0.310E-01
DAV:  14    -0.498304561492E+03   -0.26588E-03   -0.43220E-03  8955   0.605E-01    0.128E-01
DAV:  15    -0.498304556556E+03    0.49358E-05   -0.12081E-03  9000   0.350E-01    0.692E-02
DAV:  16    -0.498304620961E+03   -0.64405E-04   -0.32846E-04  8970   0.148E-01    0.718E-02
DAV:  17    -0.498304615356E+03    0.56051E-05   -0.70444E-05  6540   0.928E-02
   1 F= -.49830462E+03 E0= -.49830462E+03  d E =-.620123E-22
```

Its density was then held while many empty bands were found on other meshes. ε₂ is the sum of the squared dipoles of all the vertical transitions at each energy, integrated by tetrahedra, and ε₁ follows from it by the Kramers–Kronig relation. This treats electrons and holes as independent, so it has no excitons, no local fields and no transitions that need a phonon. These are the optical run's main settings.

```
ENCUT = 600
NBANDS = 359
ISMEAR = -5
SIGMA = 0.03
METAGGA = R2SCAN
LUSE_VDW = True
BPARAM = 11.95
CPARAM = 0.0093
ICHARG = 11
LOPTICS = True
OMEGAMAX = 120
NEDOS = 12001
CSHIFT = 1e-06
```

#### Convergence

On the 2×2×2 mesh VASP's real part begins with the static tensor:

```
  frequency dependent      REAL DIELECTRIC FUNCTION (independent particle, no local field effects) density-density
     E(ev)        X           Y           Z          XY          YZ          ZX
    0.000000    4.693246    4.323664    4.930843   -0.569868    0.061631   -0.102475
```

On the 3×3×3 mesh VASP's real part begins with the static tensor:

```
  frequency dependent      REAL DIELECTRIC FUNCTION (independent particle, no local field effects) density-density
     E(ev)        X           Y           Z          XY          YZ          ZX
    0.000000    4.693476    4.329154    4.939137   -0.570001    0.062892   -0.103238
```

| Mesh | Distinct points | Bands | Complete to (eV) | Least direct gap (eV) | ε₁(0) along x | Along y | Along z | Mean |
| --- | --- | --- | --- | --- | --- | --- | --- | --- |
| 2×2×2 | 8 | 360 | 22.91 | 1.799 | 4.693 | 4.324 | 4.931 | 4.649 |
| 3×3×3 | 14 | 360 | 22.85 | 1.811 | 4.694 | 4.329 | 4.939 | 4.654 |

A run is complete up to its top band's lowest level, measured from the valence top. VASP rounds the number of bands up to suit its processors, so two meshes can have unlike numbers. The finer mesh is the one used from here on. As a check, the static limit was also summed directly from the dipoles at the mesh's points, as ε = 1 + (8π e²/V) Σ w r²/ΔE, where r² is the squared dipole as a mean over x, y and z, with e² = 14.400 eV Å, V = 613.45 Å³ and w each point's weight with its spins. That gives 4.645, against 4.654 from VASP. Up to 20 eV, where both runs are complete, this sum is 4.423 on the coarser mesh and 4.421 on the finer. The table shows how this sum and the oscillator strengths build up with the transitions' energy.

| Up to (eV) | ε₁(0) so far | Electrons' worth of strength |
| --- | --- | --- |
| 2 | 1.019 | 0.03 |
| 3 | 1.263 | 0.76 |
| 4 | 1.762 | 3.57 |
| 5 | 2.337 | 8.78 |
| 6 | 2.829 | 15.30 |
| 7 | 3.173 | 21.77 |
| 8 | 3.506 | 30.14 |
| 9 | 3.784 | 39.00 |
| 10 | 3.933 | 44.89 |
| 12 | 4.080 | 52.75 |
| 14 | 4.194 | 61.22 |
| 16 | 4.280 | 69.81 |
| 18 | 4.353 | 79.19 |
| 20 | 4.421 | 90.14 |
| 22 | 4.504 | 106.37 |
| 24 | 4.574 | 122.84 |
| 26 | 4.602 | 130.39 |
| 28 | 4.613 | 133.91 |
| 30 | 4.616 | 135.02 |
| all | 4.645 | 161.04 |

A complete set of bands would give about the cell's 360 electrons, so 199 are missing, all in transitions above 22.85 eV. One electron's strength at the energy ΔE adds (4π e² ħ²/mV)/ΔE² = 2.25 eV²/ΔE² to the static permittivity. So the permittivity here is too low, by at most 199 × 2.25/22.85² = 0.86, and by less as far as those transitions lie higher.

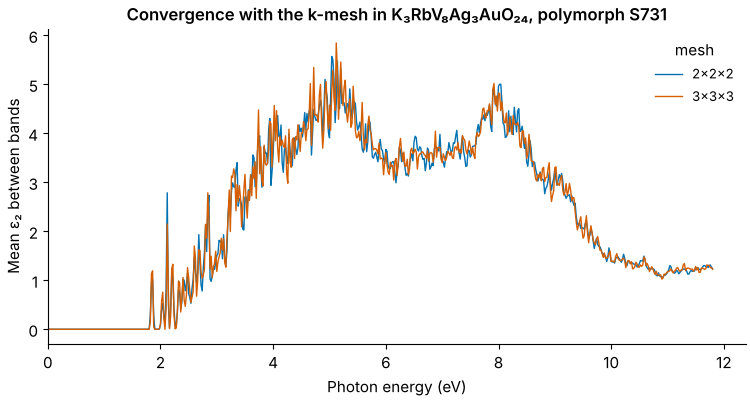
The mean ε₂ of transitions between bands on each k-mesh, as calculated, with no shift and no further smoothing.

#### The gap

The band edges were sought on the finer mesh and in a further run at the held density, at Γ and at the band edges' own points. These are VASP's levels in eV round the gap, where the edges and the least direct gap lie.

```
 k-point     1 :       0.0000   -0.3333    0.3333
  band No.  band energies     occupation
    179       1.9941      2.00000
    180       2.3966      2.00000
    181       4.2074      0.00000
    182       4.3788      0.00000
 k-point     2 :       0.0000    0.0000    0.0000
  band No.  band energies     occupation
    179       2.0163      2.00000
    180       2.3648      2.00000
    181       4.1910      0.00000
    182       4.3938      0.00000
```

So r²SCAN+rVV10 has the valence top at (0, -0.333, 0.333) and the conduction bottom at Γ, and its gap is 4.1910 − 2.3966 = 1.794 eV. The least direct gap is 1.811 eV, at (0, -0.333, 0.333).

A semilocal functional tends to make gaps too narrow, so the levels were calculated again in the hybrid HSE06. A gap needs fewer k-points than a spectrum does. It was run at 500 eV on a 2×2×2 mesh, with the band edges' own points added at no weight where the mesh lacks them. r²SCAN was run first with the same settings and no rVV10, to give the starting orbitals and a gap to compare with.

```
 k-point     7 :       0.0000    0.5000    0.5000
  band No.  band energies     occupation
    179       2.0006      2.00000
    180       2.4211      2.00000
    181       4.2252      0.00000
    182       4.4116      0.00000
 k-point     2 :       0.5000    0.0000    0.0000
  band No.  band energies     occupation
    179       2.0216      2.00000
    180       2.3719      2.00000
    181       4.2089      0.00000
    182       4.4162      0.00000
```

Its gap is 4.2089 − 2.4211 = 1.788 eV, and its least direct gap among these few points 1.804 eV. The hybrid then took these settings and cycles.

```
ENCUT = 500
NBANDS = 220
GGA = PE
LHFCALC = True
HFSCREEN = 0.20787
PRECFOCK = Fast
```

```
       N       E                     dE             d eps       ncg     rms          rms(c)
DAV:   1    -0.364700878809E+03   -0.36470E+03   -0.59123E+00  6700   0.295E+01    0.786E+00
DAV:   2    -0.364279922472E+03    0.42096E+00   -0.97105E-01  7560   0.118E+01    0.517E+00
DAV:   3    -0.364364018540E+03   -0.84096E-01   -0.41065E-01  7920   0.619E+00    0.461E+00
DAV:   4    -0.364330208988E+03    0.33810E-01   -0.80846E-02  7660   0.268E+00    0.337E+00
DAV:   5    -0.364335231435E+03   -0.50224E-02   -0.53970E-02  7040   0.155E+00    0.255E+00
DAV:   6    -0.364334232697E+03    0.99874E-03   -0.63089E-03  5320   0.951E-01    0.198E+00
DAV:   7    -0.364333778235E+03    0.45446E-03   -0.14855E-03  3660   0.604E-01    0.156E+00
DAV:   8    -0.364333838736E+03   -0.60501E-04   -0.12642E-03  3600   0.367E-01
   1 F= -.36433384E+03 E0= -.36433384E+03  d E =-.201772E-25
```

These are its levels at every point that was run.

```
 k-point     1 :       0.0000    0.0000    0.0000
  band No.  band energies     occupation
    179       1.3974      2.00000
    180       1.7305      2.00000
    181       4.6697      0.00000
    182       4.8736      0.00000
 k-point     2 :       0.5000    0.0000    0.0000
  band No.  band energies     occupation
    179       1.3938      2.00000
    180       1.7115      2.00000
    181       4.6701      0.00000
    182       4.8767      0.00000
 k-point     3 :       0.0000    0.5000    0.0000
  band No.  band energies     occupation
    179       1.4552      2.00000
    180       1.7143      2.00000
    181       4.7082      0.00000
    182       4.8759      0.00000
 k-point     4 :       0.5000    0.5000    0.0000
  band No.  band energies     occupation
    179       1.3511      2.00000
    180       1.7284      2.00000
    181       4.7257      0.00000
    182       4.9450      0.00000
 k-point     5 :       0.0000    0.0000    0.5000
  band No.  band energies     occupation
    179       1.4077      2.00000
    180       1.7201      2.00000
    181       4.7257      0.00000
    182       4.8521      0.00000
 k-point     6 :       0.5000    0.0000    0.5000
  band No.  band energies     occupation
    179       1.3766      2.00000
    180       1.7216      2.00000
    181       4.6842      0.00000
    182       4.8872      0.00000
 k-point     7 :       0.0000    0.5000    0.5000
  band No.  band energies     occupation
    179       1.3479      2.00000
    180       1.7767      2.00000
    181       4.6881      0.00000
    182       4.8786      0.00000
 k-point     8 :       0.5000    0.5000    0.5000
  band No.  band energies     occupation
    179       1.4097      2.00000
    180       1.7198      2.00000
    181       4.7176      0.00000
    182       4.9219      0.00000
 k-point     9 :       0.0000   -0.3333    0.3333
  band No.  band energies     occupation
    179       1.3634      2.00000
    180       1.7654      2.00000
    181       4.6883      0.00000
    182       4.8632      0.00000
```

The valence top lies at (0, 0.5, 0.5) and the conduction bottom at Γ, so the gap is 4.6697 − 1.7767 = 2.893 eV. Among these points the least direct gap is 2.911 eV, at (0, 0.5, 0.5). At the same settings the hybrid thus changes the gap by +1.105 eV. Those settings, with no rVV10, a lower cutoff and fewer points, take the gap from r²SCAN+rVV10's 1.794 to 1.788 eV, which no error bar here covers. Against the gap of the spectrum's own bands, HSE06's lies 2.8930 − 1.7944 = 1.0986 eV higher. Moving all their empty levels up by that puts their least direct gap at 1.811 + 1.099 = 2.91 eV.

For an error bar both were run again on a 2×1×2 mesh. First r²SCAN, then HSE06:

```
 k-point     5 :       0.0000   -0.3333    0.3333
  band No.  band energies     occupation
    179       2.0068      2.00000
    180       2.4139      2.00000
    181       4.2278      0.00000
    182       4.3982      0.00000
 k-point     2 :       0.5000    0.0000    0.0000
  band No.  band energies     occupation
    179       2.0196      2.00000
    180       2.3748      2.00000
    181       4.2097      0.00000
    182       4.4165      0.00000
```

```
 k-point     5 :       0.0000   -0.3333    0.3333
  band No.  band energies     occupation
    179       1.3671      2.00000
    180       1.7714      2.00000
    181       4.6878      0.00000
    182       4.8621      0.00000
 k-point     1 :       0.0000    0.0000    0.0000
  band No.  band energies     occupation
    179       1.3967      2.00000
    180       1.7305      2.00000
    181       4.6719      0.00000
    182       4.8785      0.00000
```

Here the gaps are 4.2097 − 2.4139 = 1.796 eV and 4.6719 − 1.7714 = 2.901 eV, so the hybrid's change is +1.105 eV. HSE06's gaps on the two meshes differ by |2.8930 − 2.9005| = 0.0075 eV.

Heavy atoms' orbitals make up part of the band edges, so r²SCAN was also run with spinors and spin–orbit coupling, self-consistently on a 2×2×2 mesh with the band edges' own points added. These are the edges without the coupling, and then with it, where each level holds one electron.

```
 k-point     7 :       0.0000    0.5000    0.5000
  band No.  band energies     occupation
    179       1.9187      2.00000
    180       2.3393      2.00000
    181       4.1439      0.00000
    182       4.3303      0.00000
 k-point     2 :       0.5000    0.0000    0.0000
  band No.  band energies     occupation
    179       1.9398      2.00000
    180       2.2900      2.00000
    181       4.1276      0.00000
    182       4.3349      0.00000
```

```
 k-point     7 :       0.0000    0.5000    0.5000
  band No.  band energies     occupation
    357       1.9800      1.00000
    358       1.9800      1.00000
    359       2.3689      1.00000
    360       2.3689      1.00000
    361       4.1435      0.00000
    362       4.1435      0.00000
    363       4.3306      0.00000
    364       4.3306      0.00000
 k-point     2 :       0.5000    0.0000    0.0000
  band No.  band energies     occupation
    357       2.0115      1.00000
    358       2.0115      1.00000
    359       2.3189      1.00000
    360       2.3190      1.00000
    361       4.1270      0.00000
    362       4.1270      0.00000
    363       4.3348      0.00000
    364       4.3348      0.00000
```

The gap goes from 4.1276 − 2.3393 = 1.788 eV to 4.1270 − 2.3689 = 1.758 eV, a change of -0.030 eV. Added to HSE06's gap, that gives 2.86 eV. The spectrum below leaves the coupling out.

#### Which transitions are allowed

A transition's oscillator strength along an axis is f = ΔE |r|² / (ħ²/2m), with r the dipole between its two states, read from VASP's file WAVEDER. It is added up over degenerate levels, for one spin. ħ²/2m is 3.810 eV Å². Here and below, physical constants are CODATA's. V1 is the highest filled band and C1 the lowest empty one. Here a transition counts as allowed if f reaches 0.05 along some axis, as forbidden if it stays under 0.001, and as weak in between. These are the lowest at the points of the further run, among those from at most the 11 highest filled bands to at most the 7 lowest empty ones, with r²SCAN+rVV10's own energies.

At (0, -0.333, 0.333):

| ΔE (eV) | From | To | r² along x, y, z (Å²) | f along x | f along y | f along z | Kind |
| --- | --- | --- | --- | --- | --- | --- | --- |
| 1.811 | V1 (Ag d 56%, O p 26% and V d 10%) | C1 (V d 78% and O p 15%) | 0.0014, 0.0176, 0.1179 | 0.0007 | 0.0084 | 0.0561 | allowed |
| 1.982 | V1 (Ag d 56%, O p 26% and V d 10%) | C2 (V d 78% and O p 16%) | 0.0053, 0.0042, 0.0741 | 0.0028 | 0.0022 | 0.0386 | weak |
| 2.097 | V1 (Ag d 56%, O p 26% and V d 10%) | C3 (V d 77% and O p 18%) | 0.0445, 0.0001, 0.0091 | 0.0245 | 0.0001 | 0.0050 | weak |
| 2.213 | V2 (Ag d 50% and O p 31%) | C1 (V d 78% and O p 15%) | 0.0576, 0.0251, 0.0102 | 0.0335 | 0.0146 | 0.0059 | weak |
| 2.229 | V1 (Ag d 56%, O p 26% and V d 10%) | C4 (V d 78% and O p 16%) | 0.0015, 0.0021, 0.0054 | 0.0008 | 0.0012 | 0.0031 | weak |
| 2.283 | V1 (Ag d 56%, O p 26% and V d 10%) | C5 (V d 77% and O p 18%) | 0.0141, 0.0338, 0.0198 | 0.0084 | 0.0203 | 0.0119 | weak |
| 2.337 | V3 (Ag d 59% and O p 28%) | C1 (V d 78% and O p 15%) | 0.0058, 0.0214, 0.0053 | 0.0035 | 0.0132 | 0.0032 | weak |
| 2.345 | V1 (Ag d 56%, O p 26% and V d 10%) | C6 (V d 77% and O p 18%) | 0.0061, 0.0197, 0.0245 | 0.0038 | 0.0121 | 0.0151 | weak |
| 2.385 | V2 (Ag d 50% and O p 31%) | C2 (V d 78% and O p 16%) | 0.0081, 0.0019, 0.0338 | 0.0051 | 0.0012 | 0.0211 | weak |
| 2.398 | V4 (Ag d 42%, O p 23% and Au d 22%) | C1 (V d 78% and O p 15%) | 0.0123, 0.0065, 0.0099 | 0.0077 | 0.0041 | 0.0062 | weak |
| 2.465 | V1 (Ag d 56%, O p 26% and V d 10%) | C7 (V d 76% and O p 16%) | 0.0033, 0.0230, 0.0874 | 0.0021 | 0.0149 | 0.0566 | allowed |
| 2.499 | V2 (Ag d 50% and O p 31%) | C3 (V d 77% and O p 18%) | 0.0132, 0.0033, 0.0056 | 0.0087 | 0.0022 | 0.0037 | weak |

At Γ:

| ΔE (eV) | From | To | r² along x, y, z (Å²) | f along x | f along y | f along z | Kind |
| --- | --- | --- | --- | --- | --- | --- | --- |
| 1.826 | V1 (Ag d 56%, O p 25% and V d 11%) | C1 (V d 80% and O p 13%) | 0.0025, 0.0327, 0.0081 | 0.0012 | 0.0157 | 0.0039 | weak |
| 2.029 | V1 (Ag d 56%, O p 25% and V d 11%) | C2 (V d 78% and O p 16%) | 0.0054, 0.0017, 0.0204 | 0.0029 | 0.0009 | 0.0109 | weak |
| 2.117 | V1 (Ag d 56%, O p 25% and V d 11%) | C3 (V d 78% and O p 18%) | 0.0253, 0.0020, 0.0155 | 0.0141 | 0.0011 | 0.0086 | weak |
| 2.175 | V2 (Ag d 47% and O p 31%) | C1 (V d 80% and O p 13%) | 0.0027, 0.0031, 0.0106 | 0.0016 | 0.0018 | 0.0061 | weak |
| 2.208 | V1 (Ag d 56%, O p 25% and V d 11%) | C4 (V d 76% and O p 18%) | 0.0161, 0.0019, 0.0000 | 0.0093 | 0.0011 | 0.0000 | weak |
| 2.291 | V1 (Ag d 56%, O p 25% and V d 11%) | C5 (V d 79% and O p 14%) | 0.0012, 0.0116, 0.0038 | 0.0007 | 0.0070 | 0.0023 | weak |
| 2.315 | V3 (Ag d 59% and O p 28%) | C1 (V d 80% and O p 13%) | 0.0022, 0.0031, 0.0113 | 0.0013 | 0.0019 | 0.0069 | weak |
| 2.362 | V1 (Ag d 56%, O p 25% and V d 11%) | C6 (V d 76% and O p 17%) | 0.0020, 0.0625, 0.1167 | 0.0012 | 0.0387 | 0.0724 | allowed |
| 2.377 | V2 (Ag d 47% and O p 31%) | C2 (V d 78% and O p 16%) | 0.0020, 0.0048, 0.0000 | 0.0012 | 0.0030 | 0.0000 | weak |
| 2.429 | V4 (Ag d 47%, O p 21% and Au d 18%) | C1 (V d 80% and O p 13%) | 0.0170, 0.0026, 0.0133 | 0.0108 | 0.0017 | 0.0085 | weak |
| 2.444 | V1 (Ag d 56%, O p 25% and V d 11%) | C7 (V d 75% and O p 20%) | 0.0357, 0.0036, 0.0066 | 0.0229 | 0.0023 | 0.0043 | weak |
| 2.465 | V2 (Ag d 47% and O p 31%) | C3 (V d 78% and O p 18%) | 0.0012, 0.0026, 0.0022 | 0.0008 | 0.0017 | 0.0014 | weak |

The lowest transition, at (0, -0.333, 0.333), goes from Ag d 56%, O p 26% and V d 10% to V d 78% and O p 15%. It is allowed, with f = 0.056 along z.

#### The spectrum

These are rows of VASP's imaginary part, every 0.1 eV and then every 0.5, on the 3×3×3 mesh, from just under the gap, before any shift.

```
  frequency dependent IMAGINARY DIELECTRIC FUNCTION (independent particle, no local field effects) density-density
     E(ev)      X         Y         Z        XY        YZ        ZX
    1.600000    0.000000    0.000000    0.000000    0.000000    0.000000    0.000000
    1.700000    0.000000    0.000000    0.000000    0.000000    0.000000    0.000000
    1.800000    0.000000    0.000000    0.000000    0.000000    0.000000    0.000000
    1.900000    0.000000    0.000000    0.000000    0.000000    0.000000    0.000000
    2.000000    0.092320    0.022211    0.190562   -0.013392    0.031886    0.027659
    2.100000    0.435315    0.051084    0.102973   -0.103133    0.012507    0.100856
    2.200000    1.964209    0.693671    1.348562   -0.799659    0.541401   -0.556701
    2.300000    0.292057    0.410224    0.334830   -0.307102    0.306445   -0.236477
    2.400000    0.423684    1.125910    2.236658   -0.316357    0.876766   -0.343972
    2.500000    0.666414    0.716592    1.506532   -0.348134    0.801760   -0.436480
    2.600000    2.208194    1.395218    1.966255   -0.833427    0.805119   -0.116043
    2.700000    2.296349    0.790466    1.914587   -0.541554    0.529060    0.083860
    2.800000    3.206948    1.422699    2.046667   -0.371099    0.586732    0.460113
    2.900000    1.659451    1.438036    1.602322   -0.414229    0.305659   -0.334802
    3.000000    0.935296    0.990462    1.346310   -0.471546    0.406407   -0.337914
    3.100000    1.750930    1.443125    1.788933   -0.381505    0.192176   -0.230500
    3.200000    2.217059    1.443072    2.267610   -0.792995   -0.069660    0.173956
    3.300000    3.785327    3.534921    2.534963   -1.896876    0.534090   -0.102667
    3.400000    3.644938    2.438449    2.587025   -1.122272   -0.022557    0.411674
    3.500000    3.796550    3.467762    3.123414   -1.377059    0.349138    0.230845
    3.600000    2.852841    3.962745    3.515274   -1.071531    0.718438   -0.232589
    3.700000    2.140040    2.681199    2.923893   -0.404118    0.123003   -0.328180
    3.800000    2.784484    2.930141    3.202320   -0.273913    0.265865   -0.778558
    3.900000    3.626214    3.341823    3.080458   -0.275931    0.026628   -0.250960
    4.000000    3.908076    3.275515    4.596989   -0.554245    0.421725   -1.112431
    4.100000    3.720758    3.027501    3.468411   -0.091061    0.139205    0.142391
    4.200000    4.051656    3.422214    3.620024   -0.088790    0.025991   -0.097870
    4.300000    3.167941    2.828129    4.029601   -0.201520   -0.475372   -0.148322
    4.400000    3.838723    3.713412    4.833062   -0.296717   -0.170251   -0.447376
    4.500000    3.917651    3.846040    4.374694    0.086209   -0.178763    0.179756
    4.600000    4.053396    3.540768    4.813508   -0.719413   -0.107048   -0.432756
    4.700000    4.068856    4.280375    4.704209   -0.447177   -0.422905   -0.075639
    4.800000    4.201882    3.672831    4.701851   -0.870116   -0.671819    0.293948
    4.900000    3.938807    3.523806    4.056041   -0.671528   -0.653388    0.253005
    5.000000    4.717292    4.006046    6.022255   -0.948803   -1.494048    0.619351
    5.100000    3.814720    3.261890    5.692404   -0.783570   -0.617031    0.548025
    5.200000    6.257412    4.289125    6.944579   -2.059727   -0.243482    0.297904
    5.300000    3.938294    3.603400    5.768610   -1.109885   -0.263131    0.508758
    5.400000    3.703826    3.396940    5.236538   -0.695277   -0.390439    0.252073
    5.500000    3.758457    3.290293    4.574680   -0.793411    0.074078    0.164318
    5.600000    3.984497    3.478219    4.272285   -1.005293    0.322287   -0.287458
    5.700000    4.405762    3.435328    5.374596   -0.913485    0.686735   -0.731153
    5.800000    3.584231    2.991857    4.489662   -0.839141    0.484580   -0.336068
    5.900000    3.329170    2.896677    4.346716   -0.860486    0.293929   -0.076907
    6.000000    3.216691    3.060070    4.691244   -0.837036    0.557894   -0.109704
    6.100000    3.287889    2.435079    3.945069   -0.553486    0.331802   -0.306391
    6.200000    2.985170    2.523497    3.886926   -0.447016    0.108728    0.006360
    6.300000    3.414113    2.410972    4.390493   -0.682280    0.324441   -0.224528
    6.400000    3.165187    2.302335    3.731563   -0.532846    0.136825   -0.296887
    6.500000    3.656043    2.757685    4.274065   -0.693941    0.292430   -0.209208
    6.600000    3.649554    2.947130    4.053796   -0.652089    0.404017   -0.312575
    6.700000    3.723086    2.874814    3.954235   -0.444260    0.384980   -0.252990
    6.800000    3.919696    2.922134    4.152490   -0.768754    0.231619   -0.130993
    6.900000    3.566440    2.889532    3.940509   -1.070808    0.194021   -0.494184
    7.000000    3.259131    2.934711    3.987023   -0.799947    0.008972   -0.356240
    7.100000    3.479057    3.356862    3.991558   -0.534449    0.003896   -0.282831
    7.200000    3.309618    3.041555    3.922310   -0.893391   -0.046824   -0.405742
    7.300000    3.460467    3.254620    3.943812   -0.701223   -0.019894   -0.318811
    7.400000    3.773673    3.425915    4.522916   -0.988744    0.156616   -0.459868
    7.500000    3.757770    2.980971    4.201649   -1.023497    0.291773   -0.458484
    7.600000    4.154928    3.445874    4.345642   -1.132538    0.424599   -0.877620
    7.700000    4.223665    4.171067    4.368600   -0.664213    0.377157   -0.632601
    7.800000    4.258008    4.130617    4.916757   -0.975867    0.372448   -0.508599
    7.900000    5.573933    4.935362    4.686364    0.024804    0.470134   -0.050392
    8.000000    5.024136    4.425621    5.315040   -0.274386    0.258581    0.103057
    8.100000    4.293608    4.359236    4.173845   -0.800401   -0.177717   -0.122349
    8.200000    4.326896    4.187740    4.476818   -1.040894   -0.436609   -0.083986
    8.300000    4.148652    3.974699    4.187527   -0.673473   -0.384137   -0.203867
    8.400000    3.717494    3.416608    3.964510   -0.253747   -0.126473    0.344608
    8.500000    3.572476    3.101768    3.627080   -0.069879   -0.271876    0.211767
    8.600000    3.197725    3.180114    3.893243   -0.439618   -0.431693    0.118491
    8.700000    3.358794    2.844970    3.347230   -0.299698   -0.203380    0.266990
    8.800000    3.546974    2.961472    3.339407   -0.303862   -0.274834    0.372914
    8.900000    3.285443    3.571180    3.545463   -0.071455   -0.339593    0.002342
    9.000000    3.281835    3.912881    3.061323    0.629124   -0.322845    0.170795
    9.100000    3.125625    3.565318    2.841851    0.425094   -0.290023    0.346825
    9.200000    2.923808    3.329602    2.463548    0.603996    0.181005    0.290207
    9.300000    2.456250    2.866172    2.460186    0.095386   -0.250938    0.120454
    9.400000    2.015929    2.103824    1.929779    0.141264   -0.154240    0.080906
    9.500000    1.801860    1.839915    1.872906    0.059885   -0.224703   -0.069144
    9.600000    1.664229    1.528422    2.108525   -0.037685   -0.084052   -0.053870
    9.700000    1.691668    1.823198    1.813985   -0.014443   -0.115708   -0.056513
    9.800000    1.554101    1.625249    1.636143   -0.076450   -0.013031   -0.008279
    9.900000    1.361757    1.377485    1.605509   -0.093743   -0.136653    0.005546
   10.000000    1.291836    1.335875    1.529268   -0.140160   -0.024272   -0.002018
   10.100000    1.645068    1.471476    1.520284   -0.249801   -0.066217    0.115106
   10.200000    1.563869    1.283026    1.468227   -0.018904   -0.029521   -0.038106
   10.300000    1.358280    1.359954    1.373632   -0.190638    0.118520   -0.126321
   10.400000    1.312273    1.191567    1.235854   -0.251081    0.115567   -0.136606
   10.500000    1.191166    1.238307    1.345705   -0.172310    0.124966   -0.144437
   10.600000    1.275035    1.517267    1.621687   -0.291494    0.243008   -0.363132
   10.700000    1.172218    1.263282    1.245458   -0.071844   -0.001011   -0.127731
   10.800000    1.222324    1.230178    1.169869   -0.022936   -0.069530   -0.127219
   10.900000    1.036072    1.040797    0.971312   -0.023834    0.038461   -0.039822
   11.000000    1.192411    1.221986    1.122650   -0.042216    0.011893   -0.059664
   11.100000    1.132259    1.213473    1.093646   -0.038721    0.037914   -0.066358
   11.200000    1.196356    1.222613    1.190307   -0.010736    0.037066   -0.032249
   11.300000    1.585344    1.319691    1.187783   -0.142020   -0.012107   -0.079105
   11.400000    1.348676    1.245227    1.120309   -0.016579    0.044053   -0.025795
   11.500000    1.385879    1.269991    1.243491   -0.101149    0.004552   -0.088570
   11.600000    1.316783    1.308809    1.217302   -0.023144   -0.063251   -0.013585
   11.700000    1.383978    1.340047    1.231998    0.002766    0.037258   -0.055851
   11.800000    1.312116    1.203972    1.117498    0.069521   -0.001411   -0.034778
   12.000000    1.289011    1.303674    1.162486   -0.026550   -0.048250   -0.040063
   12.500000    1.226478    1.233950    1.233781    0.020277   -0.033351   -0.033569
   13.000000    1.201238    1.361726    1.084747    0.115843   -0.019487    0.023338
   13.500000    1.040145    1.095269    0.937626    0.025491    0.005929    0.037525
   14.000000    0.985488    1.001740    1.020178    0.051898   -0.043912    0.005161
   14.500000    1.026023    1.039463    0.996943    0.018928   -0.057004    0.011974
   15.000000    1.042848    0.951646    1.006772    0.072431   -0.030746    0.023180
   15.500000    0.970958    0.951416    0.917272    0.100455   -0.027355    0.046492
   16.000000    0.992529    1.052606    0.864384    0.086814    0.039854    0.053111
   16.500000    0.968258    0.981199    0.873911    0.052942    0.049847    0.012937
   17.000000    0.980613    0.991560    0.904171    0.063770    0.040484    0.048359
   17.500000    0.984591    1.007985    0.873941    0.125963    0.063177    0.047732
   18.000000    0.943307    1.042078    0.901922    0.095369    0.057112    0.008415
   18.500000    1.180061    1.194731    1.063754    0.021234    0.063679   -0.015454
   19.000000    1.028468    1.072344    0.960815    0.034036    0.035293   -0.088826
   19.500000    0.958806    1.004663    0.898264    0.017241    0.073112   -0.045522
   20.000000    1.032510    1.083663    1.015133    0.042063    0.042046   -0.048093
   20.500000    1.373663    1.476343    1.271437    0.163185    0.070566    0.025352
   21.000000    1.379644    1.383385    1.349982    0.247666   -0.046200    0.022405
   21.500000    1.602358    1.795624    1.535195    0.081633   -0.037690    0.127508
   22.000000    1.441768    1.469270    1.243435    0.140738    0.079561   -0.137855
   22.500000    1.672078    1.713315    1.574584   -0.115117    0.005238   -0.046713
```

Every transition under 30 eV was moved up by the 1.099 eV that brings the gap to HSE06's, with its dipole kept, and ε₁ was found again. That takes the mean static permittivity from 4.65 to 4.07, with principal values from 3.49 to 4.48.

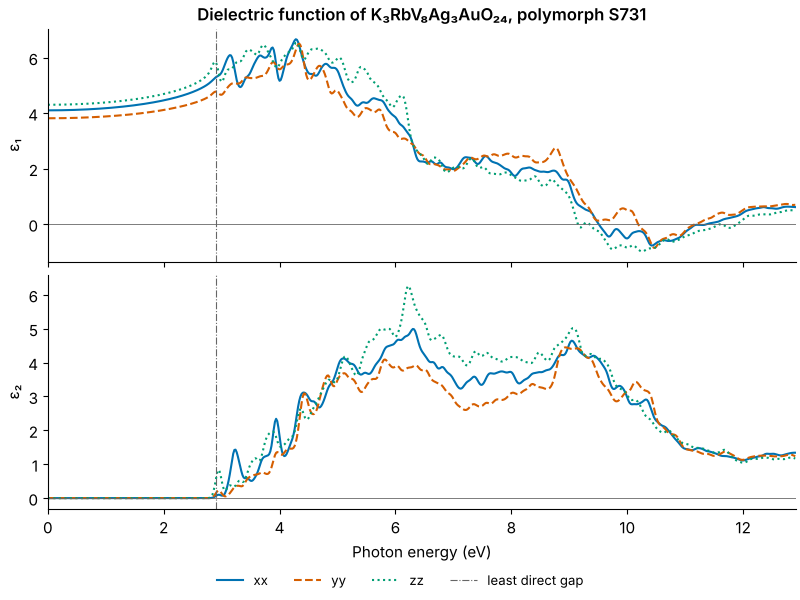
The real (top) and imaginary (bottom) diagonal parts of the dielectric tensor from independent transitions in r²SCAN+rVV10, moved up by 1.10 eV to HSE06's gap, smoothed by 0.05 eV.

The table gives the tensor that results, in the axes above, each value as a mean over 0.02 eV. The complex index is n + ik = √ε, the absorption coefficient is α = 4πk/λ, and the reflectance face on is |(√ε − 1)/(√ε + 1)|². In the table n, k and α are those of the mean of the tensor's diagonal, and R is the mean over its three principal polarisations.

| Energy (eV) | ε₁ xx | ε₁ yy | ε₁ zz | ε₁ xy | ε₁ xz | ε₁ yz | ε₂ xx | ε₂ yy | ε₂ zz | ε₂ xy | ε₂ xz | ε₂ yz | n | k | α (1/µm) | R (%) |
| --- | --- | --- | --- | --- | --- | --- | --- | --- | --- | --- | --- | --- | --- | --- | --- | --- |
| 0.0 | 4.10 | 3.82 | 4.30 | -0.45 | -0.08 | 0.04 | 0.00 | 0.00 | 0.00 | 0.00 | 0.00 | 0.00 | 2.018 | 0.000 | 0.00 | 11.3 |
| 0.5 | 4.12 | 3.83 | 4.32 | -0.45 | -0.08 | 0.04 | 0.00 | 0.00 | 0.00 | 0.00 | 0.00 | 0.00 | 2.023 | 0.000 | 0.00 | 11.4 |
| 1.0 | 4.18 | 3.88 | 4.38 | -0.47 | -0.08 | 0.05 | 0.00 | 0.00 | 0.00 | 0.00 | 0.00 | 0.00 | 2.037 | 0.000 | 0.00 | 11.6 |
| 1.5 | 4.28 | 3.97 | 4.50 | -0.49 | -0.09 | 0.05 | 0.00 | 0.00 | 0.00 | 0.00 | 0.00 | 0.00 | 2.062 | 0.000 | 0.00 | 12.0 |
| 2.0 | 4.46 | 4.11 | 4.69 | -0.54 | -0.10 | 0.06 | 0.00 | 0.00 | 0.00 | 0.00 | 0.00 | 0.00 | 2.103 | 0.000 | 0.00 | 12.6 |
| 2.1 | 4.51 | 4.15 | 4.74 | -0.55 | -0.10 | 0.07 | 0.00 | 0.00 | 0.00 | 0.00 | 0.00 | 0.00 | 2.113 | 0.000 | 0.00 | 12.7 |
| 2.2 | 4.56 | 4.19 | 4.80 | -0.56 | -0.10 | 0.07 | 0.00 | 0.00 | 0.00 | 0.00 | 0.00 | 0.00 | 2.125 | 0.000 | 0.00 | 12.9 |
| 2.3 | 4.62 | 4.24 | 4.86 | -0.58 | -0.11 | 0.07 | 0.00 | 0.00 | 0.00 | 0.00 | 0.00 | 0.00 | 2.138 | 0.000 | 0.00 | 13.1 |
| 2.4 | 4.68 | 4.29 | 4.93 | -0.60 | -0.11 | 0.08 | 0.00 | 0.00 | 0.00 | 0.00 | 0.00 | 0.00 | 2.153 | 0.000 | 0.00 | 13.3 |
| 2.5 | 4.76 | 4.35 | 5.02 | -0.62 | -0.12 | 0.08 | 0.00 | 0.00 | 0.00 | 0.00 | 0.00 | 0.00 | 2.170 | 0.000 | 0.00 | 13.6 |
| 2.6 | 4.85 | 4.42 | 5.13 | -0.64 | -0.12 | 0.09 | 0.00 | 0.00 | 0.00 | 0.00 | 0.00 | 0.00 | 2.190 | 0.000 | 0.00 | 13.8 |
| 2.7 | 4.95 | 4.50 | 5.26 | -0.67 | -0.13 | 0.09 | 0.00 | 0.00 | 0.00 | 0.00 | 0.00 | 0.00 | 2.215 | 0.000 | 0.00 | 14.2 |
| 2.8 | 5.09 | 4.61 | 5.47 | -0.71 | -0.14 | 0.08 | 0.00 | 0.00 | 0.00 | 0.00 | 0.00 | 0.00 | 2.249 | 0.000 | 0.00 | 14.7 |
| 2.9 | 5.33 | 4.88 | 6.28 | -0.78 | -0.20 | -0.03 | 0.00 | 0.00 | 0.00 | 0.00 | 0.00 | 0.00 | 2.344 | 0.000 | 0.00 | 16.0 |
| 3.0 | 5.39 | 4.57 | 4.84 | -0.81 | -0.09 | 0.37 | 0.00 | 0.00 | 0.00 | 0.00 | 0.00 | 0.00 | 2.221 | 0.000 | 0.00 | 14.2 |
| 3.1 | 6.25 | 4.97 | 5.98 | -1.07 | -0.06 | 0.33 | 0.15 | 0.03 | 0.25 | -0.02 | 0.04 | 0.04 | 2.395 | 0.030 | 0.93 | 16.7 |
| 3.2 | 7.67 | 5.43 | 5.85 | -1.70 | -0.24 | 0.39 | 1.20 | 0.21 | 0.22 | -0.39 | 0.15 | 0.03 | 2.516 | 0.108 | 3.50 | 18.2 |
| 3.3 | 5.61 | 5.23 | 6.18 | -0.91 | -0.48 | 0.47 | 1.86 | 0.67 | 1.20 | -0.77 | -0.51 | 0.50 | 2.396 | 0.260 | 8.69 | 17.3 |
| 3.4 | 5.76 | 5.66 | 6.53 | -0.82 | -0.42 | 0.54 | 0.36 | 0.46 | 0.43 | -0.33 | -0.28 | 0.35 | 2.447 | 0.085 | 2.92 | 17.6 |
| 3.5 | 5.49 | 5.29 | 6.04 | -0.89 | -0.23 | 0.28 | 0.38 | 0.91 | 1.79 | -0.28 | -0.28 | 0.66 | 2.377 | 0.216 | 7.67 | 17.0 |
| 3.6 | 5.75 | 5.24 | 5.58 | -0.83 | 0.10 | -0.04 | 0.71 | 0.82 | 1.59 | -0.39 | -0.45 | 0.86 | 2.360 | 0.220 | 8.04 | 16.9 |
| 3.7 | 6.16 | 5.42 | 6.82 | -0.69 | 0.18 | 0.11 | 1.99 | 1.25 | 1.81 | -0.76 | -0.10 | 0.70 | 2.499 | 0.337 | 12.64 | 19.1 |
| 3.8 | 5.89 | 5.44 | 5.77 | -0.74 | 0.05 | -0.19 | 2.07 | 0.78 | 1.89 | -0.49 | 0.02 | 0.54 | 2.410 | 0.327 | 12.61 | 17.9 |
| 3.9 | 6.97 | 6.01 | 6.11 | -1.34 | 0.28 | -0.45 | 2.82 | 1.43 | 2.12 | -0.45 | 0.24 | 0.60 | 2.557 | 0.415 | 16.41 | 20.1 |
| 4.0 | 4.75 | 5.38 | 5.87 | -0.29 | -0.40 | -0.12 | 1.53 | 1.35 | 1.51 | -0.41 | -0.31 | 0.29 | 2.331 | 0.313 | 12.71 | 16.7 |
| 4.1 | 5.74 | 5.89 | 5.79 | -0.70 | 0.14 | -0.30 | 1.01 | 1.15 | 1.41 | -0.51 | -0.33 | 0.44 | 2.422 | 0.246 | 10.24 | 17.7 |
| 4.2 | 6.29 | 5.94 | 5.87 | -0.91 | 0.01 | -0.46 | 1.73 | 1.42 | 1.75 | -0.42 | -0.25 | 0.14 | 2.478 | 0.330 | 14.04 | 18.7 |
| 4.3 | 7.40 | 6.60 | 6.57 | -1.50 | -0.17 | -0.07 | 2.83 | 1.74 | 2.41 | -1.12 | 0.23 | -0.09 | 2.655 | 0.438 | 19.08 | 21.4 |
| 4.4 | 5.62 | 6.52 | 5.58 | -0.70 | -0.09 | -0.01 | 3.64 | 3.73 | 2.43 | -1.95 | -0.10 | 0.53 | 2.515 | 0.650 | 28.97 | 21.2 |
| 4.5 | 5.07 | 5.22 | 6.35 | -0.22 | -0.35 | -0.20 | 3.53 | 2.63 | 2.59 | -1.09 | 0.50 | -0.01 | 2.430 | 0.600 | 27.36 | 20.1 |
| 4.6 | 5.25 | 5.40 | 6.05 | -0.09 | -0.42 | -0.08 | 3.53 | 2.99 | 2.84 | -1.27 | 0.12 | 0.27 | 2.444 | 0.639 | 29.79 | 20.5 |
| 4.7 | 5.51 | 5.71 | 6.44 | 0.21 | -0.46 | -0.14 | 2.68 | 3.46 | 3.22 | -0.92 | -0.23 | 0.60 | 2.505 | 0.623 | 29.68 | 21.1 |
| 4.8 | 5.86 | 5.38 | 6.47 | -0.33 | -0.12 | -0.61 | 2.33 | 2.89 | 2.99 | -0.37 | -0.33 | 0.10 | 2.490 | 0.549 | 26.73 | 20.2 |
| 4.9 | 5.31 | 4.19 | 5.79 | -0.25 | 0.19 | -0.43 | 2.86 | 2.98 | 3.24 | -0.25 | -0.69 | 0.22 | 2.348 | 0.645 | 32.02 | 19.3 |
| 5.0 | 5.68 | 4.85 | 6.29 | -0.24 | 0.23 | -0.67 | 3.66 | 3.40 | 3.18 | -0.19 | -0.21 | -0.03 | 2.467 | 0.692 | 35.06 | 21.1 |
| 5.1 | 5.35 | 5.13 | 5.95 | 0.13 | 0.63 | -0.41 | 4.02 | 3.47 | 4.45 | -0.40 | -0.82 | 0.37 | 2.475 | 0.804 | 41.56 | 22.4 |
| 5.2 | 4.56 | 4.40 | 5.07 | -0.38 | -0.05 | -0.45 | 3.70 | 3.06 | 3.59 | -0.14 | 0.11 | 0.11 | 2.290 | 0.753 | 39.70 | 19.6 |
| 5.3 | 4.21 | 4.05 | 5.19 | -0.11 | -0.13 | -0.39 | 4.01 | 3.45 | 3.73 | -0.17 | -0.22 | 0.02 | 2.271 | 0.821 | 44.10 | 20.2 |
| 5.4 | 4.06 | 3.52 | 5.80 | -0.72 | -0.02 | -0.11 | 3.23 | 2.87 | 4.10 | -0.21 | -0.21 | -0.44 | 2.243 | 0.758 | 41.48 | 18.9 |
| 5.5 | 4.27 | 4.21 | 5.97 | -0.71 | -0.14 | 0.04 | 3.66 | 3.53 | 4.59 | -0.23 | -0.43 | -0.13 | 2.349 | 0.836 | 46.60 | 21.0 |
| 5.6 | 4.70 | 4.20 | 5.25 | -0.92 | 0.13 | -0.24 | 3.85 | 3.74 | 4.44 | -0.03 | 0.08 | -0.19 | 2.335 | 0.859 | 48.73 | 21.3 |
| 5.7 | 4.39 | 4.34 | 5.12 | -0.97 | -0.05 | -0.02 | 4.01 | 3.46 | 4.79 | -0.79 | -0.39 | -0.10 | 2.322 | 0.879 | 50.81 | 21.1 |
| 5.8 | 5.08 | 4.18 | 5.00 | -0.61 | 0.43 | -0.44 | 4.17 | 4.19 | 4.70 | -0.58 | -0.10 | -0.36 | 2.367 | 0.920 | 54.06 | 22.2 |
| 5.9 | 4.28 | 3.51 | 4.61 | -0.66 | 0.09 | -0.26 | 4.21 | 3.78 | 4.81 | -0.81 | 0.34 | -0.72 | 2.245 | 0.951 | 56.85 | 21.2 |
| 6.0 | 4.47 | 3.86 | 4.62 | -0.99 | 0.50 | -0.41 | 4.21 | 3.82 | 4.34 | -0.77 | 0.25 | -0.68 | 2.268 | 0.909 | 55.26 | 20.9 |
| 6.1 | 3.53 | 3.08 | 4.63 | -0.48 | 0.07 | -0.18 | 4.45 | 3.72 | 5.46 | -0.93 | 0.62 | -1.25 | 2.195 | 1.035 | 63.96 | 21.6 |
| 6.2 | 3.45 | 3.43 | 4.61 | -0.40 | -0.01 | 0.45 | 4.11 | 3.53 | 6.06 | -0.93 | 0.57 | -0.69 | 2.212 | 1.032 | 64.88 | 21.8 |
| 6.3 | 2.98 | 2.89 | 2.84 | -0.52 | 0.05 | 0.60 | 5.78 | 4.06 | 6.40 | -1.80 | 0.34 | -0.34 | 2.127 | 1.273 | 81.26 | 24.6 |
| 6.4 | 1.89 | 2.17 | 2.46 | 0.34 | -0.42 | 0.61 | 4.06 | 3.61 | 5.61 | -1.10 | 0.48 | -0.32 | 1.885 | 1.175 | 76.23 | 22.1 |
| 6.5 | 2.61 | 2.83 | 2.61 | 0.08 | -0.54 | 0.63 | 3.88 | 3.61 | 5.28 | -0.77 | 0.22 | -0.35 | 1.964 | 1.084 | 71.39 | 21.3 |
| 6.6 | 2.46 | 2.09 | 2.32 | 0.07 | -0.54 | 0.77 | 3.85 | 3.40 | 4.55 | -0.83 | 0.18 | 0.05 | 1.850 | 1.064 | 71.15 | 20.2 |
| 6.7 | 1.67 | 1.94 | 1.99 | 0.42 | -0.35 | 0.56 | 4.00 | 3.47 | 4.38 | -0.99 | -0.26 | 0.32 | 1.765 | 1.118 | 75.95 | 20.7 |
| 6.8 | 2.28 | 2.03 | 2.01 | 0.21 | -0.22 | 0.37 | 4.32 | 3.45 | 5.23 | -0.87 | -0.63 | 0.59 | 1.861 | 1.164 | 80.21 | 21.6 |
| 6.9 | 2.17 | 2.09 | 1.76 | 0.16 | -0.07 | 0.10 | 3.60 | 3.03 | 4.43 | -0.81 | -0.28 | 0.47 | 1.761 | 1.047 | 73.21 | 19.0 |
| 7.0 | 1.87 | 1.78 | 2.00 | 0.09 | -0.29 | 0.34 | 3.32 | 2.87 | 4.24 | -0.85 | -0.09 | 0.27 | 1.708 | 1.018 | 72.20 | 18.2 |
| 7.1 | 2.14 | 2.02 | 2.06 | 0.28 | -0.16 | 0.06 | 3.23 | 2.98 | 4.58 | -0.80 | -0.08 | 0.49 | 1.764 | 1.019 | 73.34 | 18.6 |
| 7.2 | 2.56 | 2.15 | 1.88 | 0.36 | -0.41 | 0.09 | 3.42 | 2.53 | 4.03 | -0.60 | -0.28 | 0.33 | 1.759 | 0.946 | 69.01 | 17.4 |
| 7.3 | 2.35 | 2.44 | 2.39 | 0.12 | -0.16 | 0.29 | 3.08 | 2.56 | 3.85 | -0.44 | -0.01 | 0.11 | 1.782 | 0.886 | 65.58 | 16.4 |
| 7.4 | 2.09 | 2.32 | 2.02 | 0.11 | -0.44 | -0.02 | 3.43 | 2.48 | 4.41 | -0.67 | -0.19 | 0.32 | 1.761 | 0.977 | 73.29 | 17.8 |
| 7.5 | 2.32 | 2.43 | 2.02 | 0.21 | -0.11 | 0.04 | 3.17 | 2.41 | 3.91 | -0.55 | -0.29 | 0.14 | 1.753 | 0.903 | 68.66 | 16.6 |
| 7.6 | 2.57 | 2.29 | 1.86 | 0.08 | -0.34 | 0.10 | 3.73 | 2.79 | 4.34 | -0.68 | -0.26 | 0.31 | 1.803 | 1.004 | 77.35 | 18.6 |
| 7.7 | 2.28 | 2.61 | 1.83 | 0.16 | -0.12 | 0.03 | 3.66 | 2.94 | 4.13 | -0.64 | -0.32 | 0.40 | 1.798 | 0.995 | 77.67 | 18.5 |
| 7.8 | 2.16 | 2.38 | 1.75 | 0.00 | -0.12 | -0.18 | 3.73 | 2.89 | 4.00 | -0.44 | -0.23 | 0.35 | 1.762 | 1.005 | 79.42 | 18.4 |
| 7.9 | 1.92 | 2.52 | 1.89 | -0.14 | -0.30 | -0.25 | 3.80 | 2.92 | 4.10 | -0.73 | -0.18 | 0.23 | 1.773 | 1.017 | 81.41 | 18.7 |
| 8.0 | 1.78 | 2.43 | 1.58 | 0.04 | -0.09 | -0.26 | 3.62 | 2.96 | 4.00 | -1.10 | -0.46 | 0.17 | 1.725 | 1.023 | 82.92 | 18.4 |
| 8.1 | 1.78 | 2.46 | 1.66 | 0.31 | 0.05 | -0.19 | 3.27 | 2.94 | 4.02 | -0.81 | -0.36 | 0.01 | 1.719 | 0.993 | 81.49 | 18.1 |
| 8.2 | 2.09 | 2.51 | 1.53 | 0.12 | 0.02 | -0.11 | 3.54 | 3.32 | 4.03 | -0.58 | -0.37 | 0.01 | 1.762 | 1.030 | 85.61 | 19.0 |
| 8.3 | 2.11 | 2.61 | 1.58 | 0.13 | 0.02 | -0.14 | 3.36 | 3.15 | 4.00 | -0.93 | -0.45 | -0.03 | 1.758 | 0.996 | 83.75 | 18.3 |
| 8.4 | 1.76 | 2.08 | 1.87 | 0.60 | 0.01 | 0.13 | 3.54 | 3.31 | 4.01 | -0.72 | -0.31 | -0.02 | 1.731 | 1.046 | 89.01 | 19.3 |
| 8.5 | 1.71 | 2.18 | 1.31 | 0.44 | 0.00 | -0.07 | 3.72 | 3.37 | 4.47 | -0.90 | -0.42 | 0.15 | 1.726 | 1.116 | 96.12 | 20.5 |
| 8.6 | 1.80 | 2.20 | 1.25 | 0.19 | -0.04 | 0.01 | 3.84 | 3.12 | 4.20 | -1.01 | -0.48 | 0.29 | 1.711 | 1.087 | 94.71 | 19.7 |
| 8.7 | 2.03 | 2.62 | 2.02 | 0.45 | -0.12 | -0.04 | 4.06 | 3.40 | 4.32 | -1.10 | -0.86 | 0.42 | 1.835 | 1.069 | 94.28 | 20.0 |
| 8.8 | 2.03 | 2.90 | 1.52 | 0.47 | 0.56 | -0.04 | 4.23 | 4.20 | 4.44 | -0.76 | -0.62 | 0.37 | 1.864 | 1.151 | 102.65 | 22.1 |
| 8.9 | 1.58 | 2.23 | 1.24 | 0.88 | 0.61 | -0.37 | 4.26 | 4.31 | 4.84 | -0.88 | -0.44 | 0.35 | 1.797 | 1.243 | 112.12 | 23.8 |
| 9.0 | 1.93 | 1.77 | 1.32 | 0.86 | 0.76 | -0.38 | 5.24 | 4.68 | 4.81 | -0.15 | -0.11 | 0.38 | 1.852 | 1.326 | 120.94 | 25.7 |
| 9.1 | 0.89 | 1.53 | 0.50 | 0.51 | 0.54 | -0.57 | 4.85 | 4.38 | 5.23 | -0.32 | 0.10 | 0.20 | 1.716 | 1.405 | 129.59 | 27.0 |
| 9.2 | 0.72 | 0.84 | -0.27 | 0.64 | 0.45 | -0.49 | 4.24 | 4.24 | 4.18 | -0.82 | -0.11 | -0.16 | 1.529 | 1.380 | 128.71 | 26.6 |
| 9.3 | 0.51 | 0.70 | 0.10 | 0.72 | 0.33 | -0.38 | 4.30 | 4.20 | 4.45 | -0.94 | -0.06 | -0.44 | 1.545 | 1.397 | 131.64 | 26.6 |
| 9.4 | 0.48 | 0.30 | -0.14 | 1.13 | 0.42 | -0.14 | 4.24 | 4.07 | 4.26 | -0.69 | -0.22 | -0.35 | 1.483 | 1.411 | 134.44 | 27.6 |
| 9.5 | 0.25 | 0.21 | -0.10 | 0.94 | 0.62 | -0.29 | 3.79 | 3.42 | 3.98 | -0.29 | 0.36 | -0.15 | 1.389 | 1.344 | 129.42 | 27.0 |
| 9.6 | -0.14 | 0.23 | -0.81 | 0.94 | 0.33 | -0.16 | 3.61 | 3.14 | 3.72 | -0.07 | 0.24 | -0.31 | 1.276 | 1.368 | 133.15 | 28.7 |
| 9.7 | -0.50 | 0.19 | -0.89 | 0.67 | 0.04 | -0.15 | 3.21 | 3.16 | 3.92 | -0.39 | 0.13 | -0.38 | 1.236 | 1.387 | 136.38 | 28.6 |
| 9.8 | 0.01 | 0.32 | -0.82 | 0.74 | 0.09 | -0.10 | 3.34 | 2.83 | 3.30 | -0.27 | 0.23 | -0.17 | 1.224 | 1.289 | 128.04 | 26.4 |
| 9.9 | -0.46 | 0.55 | -0.89 | 0.76 | -0.12 | -0.16 | 3.52 | 3.02 | 3.31 | -0.29 | 0.31 | -0.27 | 1.230 | 1.335 | 133.95 | 27.8 |
| 10.0 | -0.83 | 0.36 | -1.00 | 0.92 | -0.02 | 0.11 | 3.20 | 3.48 | 3.42 | -0.06 | -0.02 | -0.33 | 1.206 | 1.395 | 141.36 | 30.2 |
| 10.1 | -0.15 | 0.69 | -0.57 | 0.79 | 0.10 | -0.03 | 3.14 | 3.78 | 2.99 | 0.54 | 0.12 | -0.31 | 1.283 | 1.287 | 131.72 | 27.1 |
| 10.2 | -0.13 | 0.00 | -0.86 | 0.75 | 0.14 | 0.31 | 3.00 | 3.45 | 2.80 | 0.34 | 0.32 | -0.24 | 1.177 | 1.311 | 135.49 | 28.6 |
| 10.3 | -0.32 | -0.25 | -0.93 | 0.49 | -0.04 | 0.11 | 2.97 | 3.36 | 2.55 | 0.59 | 0.25 | 0.21 | 1.118 | 1.323 | 138.10 | 29.7 |
| 10.4 | -0.91 | -0.52 | -0.91 | 0.22 | -0.21 | -0.10 | 2.47 | 2.97 | 2.43 | 0.16 | 0.13 | -0.30 | 0.990 | 1.326 | 139.76 | 31.3 |
| 10.5 | -0.60 | -0.81 | -0.83 | 0.15 | -0.08 | 0.11 | 2.05 | 2.10 | 1.95 | 0.14 | 0.08 | -0.15 | 0.843 | 1.207 | 128.41 | 30.6 |
| 10.6 | -0.59 | -0.52 | -0.73 | 0.25 | -0.09 | 0.13 | 1.84 | 1.90 | 1.85 | 0.09 | -0.09 | -0.22 | 0.821 | 1.135 | 121.89 | 28.8 |
| 10.7 | -0.67 | -0.51 | -0.41 | -0.01 | -0.04 | 0.08 | 1.69 | 1.57 | 2.08 | -0.04 | -0.05 | -0.09 | 0.814 | 1.092 | 118.46 | 27.6 |
| 10.8 | -0.62 | -0.31 | -0.68 | 0.11 | -0.05 | 0.16 | 1.69 | 1.80 | 1.80 | -0.01 | -0.06 | -0.12 | 0.808 | 1.090 | 119.33 | 27.5 |
| 10.9 | -0.56 | -0.52 | -0.57 | 0.05 | 0.01 | 0.11 | 1.55 | 1.63 | 1.67 | -0.10 | -0.01 | -0.02 | 0.761 | 1.061 | 117.24 | 28.0 |
| 11.0 | -0.32 | -0.27 | -0.40 | 0.08 | -0.01 | 0.06 | 1.37 | 1.37 | 1.61 | -0.10 | 0.01 | -0.13 | 0.760 | 0.954 | 106.31 | 24.1 |
| 11.1 | -0.24 | -0.16 | -0.44 | 0.13 | -0.09 | 0.16 | 1.31 | 1.34 | 1.50 | -0.16 | 0.00 | -0.03 | 0.753 | 0.919 | 103.39 | 23.0 |
| 11.2 | -0.04 | 0.01 | -0.26 | 0.21 | -0.06 | 0.05 | 1.62 | 1.46 | 1.53 | -0.24 | 0.09 | -0.06 | 0.850 | 0.905 | 102.70 | 19.7 |
| 11.3 | -0.01 | 0.13 | -0.20 | 0.21 | -0.17 | 0.16 | 1.55 | 1.29 | 1.47 | -0.04 | -0.06 | -0.03 | 0.839 | 0.855 | 97.95 | 18.8 |
| 11.4 | 0.08 | 0.24 | -0.20 | 0.19 | -0.08 | 0.16 | 1.42 | 1.39 | 1.40 | -0.20 | -0.14 | 0.13 | 0.850 | 0.825 | 95.34 | 17.7 |
| 11.5 | 0.08 | 0.36 | -0.09 | 0.25 | -0.02 | 0.08 | 1.30 | 1.18 | 1.26 | -0.24 | -0.11 | 0.09 | 0.827 | 0.754 | 87.88 | 15.7 |
| 11.6 | 0.10 | 0.42 | 0.02 | 0.27 | -0.04 | 0.04 | 1.20 | 1.26 | 1.35 | -0.17 | -0.14 | 0.14 | 0.856 | 0.742 | 87.24 | 14.8 |
| 11.7 | 0.18 | 0.32 | -0.20 | 0.40 | 0.07 | -0.12 | 1.27 | 1.50 | 1.54 | -0.28 | -0.32 | 0.21 | 0.877 | 0.817 | 96.86 | 16.5 |
| 11.8 | 0.28 | 0.42 | -0.10 | 0.36 | 0.05 | -0.02 | 1.19 | 1.28 | 1.24 | -0.08 | -0.12 | 0.00 | 0.852 | 0.725 | 86.70 | 14.8 |
| 11.9 | 0.29 | 0.35 | 0.04 | 0.36 | 0.10 | 0.01 | 1.19 | 1.20 | 1.14 | -0.03 | -0.12 | -0.06 | 0.845 | 0.698 | 84.13 | 14.0 |
| 12.0 | 0.40 | 0.49 | 0.15 | 0.29 | 0.09 | 0.05 | 1.04 | 1.06 | 0.98 | -0.03 | -0.04 | 0.03 | 0.846 | 0.606 | 73.71 | 11.3 |
| 12.1 | 0.49 | 0.61 | 0.35 | 0.33 | 0.07 | 0.01 | 1.18 | 1.22 | 1.12 | -0.04 | -0.05 | 0.01 | 0.938 | 0.627 | 76.85 | 10.3 |
| 12.2 | 0.55 | 0.64 | 0.28 | 0.31 | 0.08 | 0.01 | 1.14 | 1.22 | 1.10 | -0.04 | -0.07 | 0.03 | 0.934 | 0.618 | 76.38 | 10.2 |
| 12.3 | 0.51 | 0.61 | 0.34 | 0.36 | 0.04 | 0.00 | 1.21 | 1.23 | 1.19 | -0.01 | -0.04 | 0.03 | 0.947 | 0.639 | 79.65 | 10.6 |
| 12.4 | 0.49 | 0.62 | 0.34 | 0.31 | 0.11 | 0.01 | 1.51 | 1.30 | 1.18 | -0.11 | -0.08 | -0.01 | 0.975 | 0.683 | 85.85 | 11.2 |
| 12.5 | 0.63 | 0.62 | 0.31 | 0.28 | 0.07 | 0.01 | 1.34 | 1.23 | 1.11 | -0.02 | -0.03 | 0.04 | 0.963 | 0.637 | 80.74 | 10.2 |
| 12.6 | 0.53 | 0.68 | 0.45 | 0.29 | 0.12 | -0.01 | 1.34 | 1.26 | 1.22 | -0.09 | -0.07 | 0.00 | 0.987 | 0.647 | 82.58 | 10.1 |
| 12.7 | 0.68 | 0.73 | 0.50 | 0.24 | 0.13 | 0.00 | 1.28 | 1.28 | 1.18 | -0.03 | -0.01 | -0.05 | 1.009 | 0.618 | 79.58 | 9.1 |
| 12.8 | 0.64 | 0.75 | 0.54 | 0.36 | 0.13 | 0.02 | 1.37 | 1.34 | 1.22 | 0.02 | -0.04 | 0.04 | 1.025 | 0.639 | 82.92 | 9.8 |
| 12.9 | 0.61 | 0.72 | 0.53 | 0.30 | 0.06 | 0.01 | 1.33 | 1.22 | 1.14 | 0.07 | -0.04 | 0.00 | 0.999 | 0.616 | 80.55 | 9.2 |
| 13.0 | 0.56 | 0.72 | 0.53 | 0.22 | 0.12 | -0.04 | 1.23 | 1.23 | 1.19 | 0.03 | -0.02 | 0.05 | 0.991 | 0.614 | 80.93 | 9.1 |
| 13.5 | 0.52 | 0.69 | 0.44 | 0.20 | 0.05 | -0.06 | 1.26 | 1.28 | 1.30 | 0.04 | 0.02 | 0.03 | 0.987 | 0.649 | 88.81 | 10.0 |
| 14.0 | 0.55 | 0.70 | 0.39 | 0.20 | 0.04 | 0.01 | 1.27 | 1.27 | 1.08 | 0.11 | 0.07 | 0.01 | 0.969 | 0.624 | 88.50 | 9.6 |
| 14.5 | 0.62 | 0.72 | 0.51 | 0.18 | 0.02 | -0.07 | 1.15 | 1.16 | 1.03 | 0.05 | 0.01 | 0.01 | 0.972 | 0.572 | 84.13 | 8.1 |
| 15.0 | 0.67 | 0.69 | 0.63 | 0.17 | 0.01 | -0.01 | 0.97 | 0.97 | 0.99 | 0.04 | 0.00 | -0.03 | 0.960 | 0.509 | 77.45 | 6.6 |
| 15.5 | 0.75 | 0.75 | 0.69 | 0.14 | 0.06 | 0.01 | 0.99 | 1.02 | 0.99 | 0.04 | 0.00 | -0.02 | 0.992 | 0.504 | 79.15 | 6.2 |
| 16.0 | 0.77 | 0.83 | 0.68 | 0.17 | 0.05 | 0.05 | 1.08 | 1.00 | 1.00 | 0.05 | 0.03 | -0.05 | 1.010 | 0.509 | 82.53 | 6.2 |
| 16.5 | 0.75 | 0.83 | 0.63 | 0.17 | -0.01 | 0.02 | 0.94 | 1.01 | 1.02 | 0.09 | 0.00 | -0.03 | 0.993 | 0.499 | 83.39 | 6.1 |
| 17.0 | 0.74 | 0.92 | 0.69 | 0.10 | 0.07 | 0.10 | 0.98 | 1.09 | 0.94 | 0.05 | -0.01 | 0.04 | 1.014 | 0.494 | 85.11 | 5.9 |
| 17.5 | 0.78 | 0.83 | 0.70 | 0.09 | -0.03 | 0.00 | 0.99 | 1.05 | 0.88 | 0.08 | 0.09 | 0.04 | 1.002 | 0.484 | 85.90 | 5.6 |
| 18.0 | 0.81 | 0.90 | 0.68 | 0.12 | 0.05 | -0.01 | 1.00 | 1.08 | 0.94 | 0.06 | 0.03 | -0.02 | 1.020 | 0.494 | 90.17 | 5.8 |
| 18.5 | 0.80 | 0.94 | 0.77 | 0.10 | -0.05 | 0.02 | 0.94 | 0.97 | 0.92 | 0.12 | 0.02 | 0.04 | 1.025 | 0.459 | 86.13 | 5.0 |
| 19.0 | 0.85 | 0.99 | 0.80 | 0.08 | -0.05 | 0.01 | 1.00 | 1.10 | 0.93 | 0.13 | 0.04 | -0.01 | 1.054 | 0.480 | 92.52 | 5.3 |
| 19.5 | 0.85 | 0.89 | 0.79 | 0.02 | -0.07 | 0.09 | 1.14 | 1.33 | 1.10 | 0.10 | -0.04 | 0.16 | 1.072 | 0.554 | 109.56 | 6.8 |
| 20.0 | 0.78 | 0.87 | 0.76 | 0.01 | -0.03 | -0.01 | 0.97 | 1.00 | 1.02 | 0.06 | -0.13 | 0.04 | 1.020 | 0.488 | 98.88 | 5.5 |
| 20.5 | 0.78 | 0.77 | 0.78 | 0.03 | 0.03 | -0.02 | 0.92 | 1.01 | 0.95 | 0.01 | -0.03 | 0.07 | 1.003 | 0.478 | 99.25 | 5.4 |
| 21.0 | 0.92 | 0.89 | 0.87 | 0.07 | 0.04 | -0.03 | 1.03 | 1.17 | 0.99 | 0.08 | -0.03 | 0.00 | 1.068 | 0.498 | 106.07 | 5.6 |
| 21.5 | 1.02 | 1.06 | 1.01 | 0.09 | 0.07 | -0.06 | 1.15 | 1.21 | 1.12 | 0.10 | 0.03 | 0.02 | 1.136 | 0.510 | 111.15 | 5.8 |
| 22.0 | 0.76 | 0.73 | 0.78 | -0.03 | -0.04 | -0.05 | 1.41 | 1.54 | 1.42 | 0.21 | 0.00 | -0.07 | 1.094 | 0.664 | 148.08 | 9.3 |
| 22.5 | 0.72 | 0.72 | 0.64 | -0.04 | 0.03 | 0.00 | 1.57 | 1.73 | 1.71 | 0.06 | 0.03 | 0.09 | 1.120 | 0.747 | 170.34 | 11.3 |
| 23.0 | 0.35 | 0.21 | 0.37 | -0.07 | -0.14 | -0.01 | 1.40 | 1.44 | 1.31 | 0.09 | 0.02 | 0.06 | 0.930 | 0.743 | 173.24 | 13.1 |
| 23.5 | 0.32 | 0.14 | 0.45 | -0.23 | 0.09 | -0.18 | 1.61 | 1.63 | 1.69 | 0.00 | -0.02 | 0.04 | 0.992 | 0.827 | 197.04 | 15.1 |

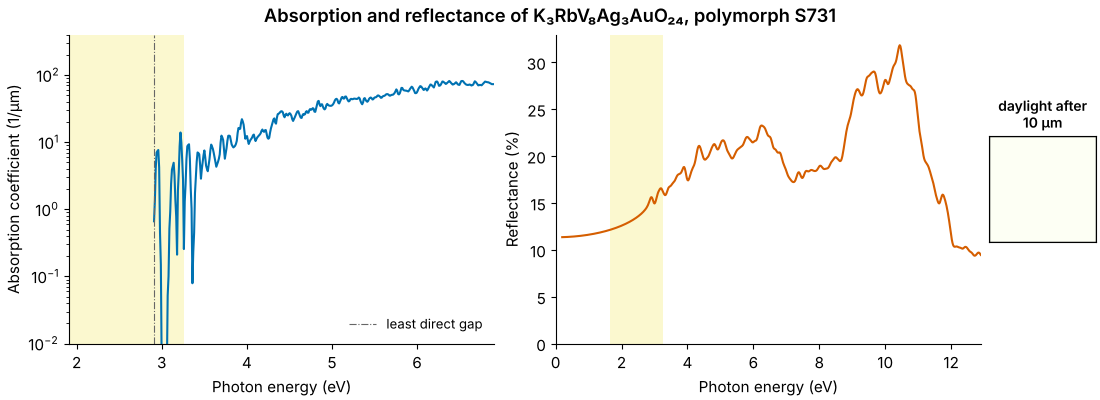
The absorption coefficient of the mean permittivity (left), and the reflectance face on as a mean over polarisations, smoothed by 0.05 eV (middle), moved up by 1.10 eV to HSE06's gap. Yellow marks the visible range. The square is the colour of daylight after 10 µm of the crystal, with no loss to reflection.

Daylight that has passed 10 µm of the crystal has the CIELAB coordinates L* 100, a* -3, b* 6, which is pale yellow-green. With no shift it has L* 29, a* 50, b* 50, which is dark red. Daylight and the eye are the CIE's standards, D65 and the observer of 1931.

These are the most prominent peaks of the mean ε₂ between bands below 13 eV, after smoothing by 0.1 eV. The shares are those of the transitions within 0.25 eV of each, by the shells on which they start and end.

| Energy (eV) | ε₂ | Largest shares |
| --- | --- | --- |
| 6.26 | 4.85 | O p → V d 40%, Ag d → V d 19% and O p → O p 11% |
| 9.04 | 4.58 | O p → V d 41%, O p → O p 15% and V d → V d 11% |

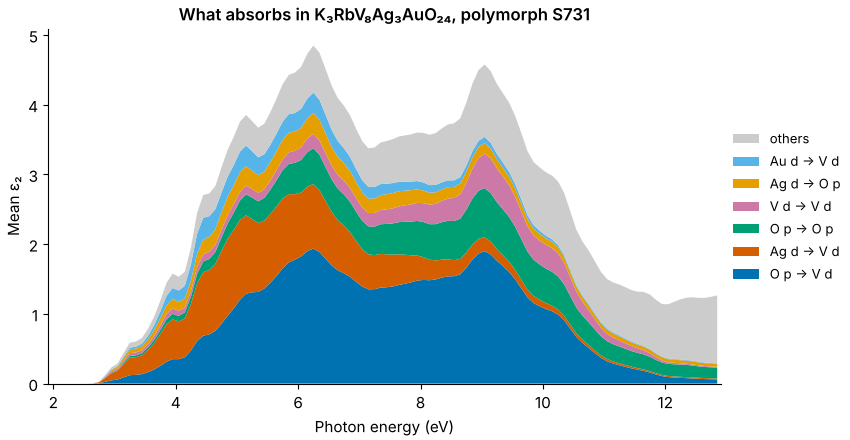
The mean ε₂, moved up by 1.10 eV to HSE06's gap, smoothed by 0.1 eV and split by the shells on which its transitions start and end. The shares are those at the coarser mesh's points, by the states' weights in the atoms' spheres.

#### Energy loss and films

A fast electron loses energy in proportion to −Im(1/ε), which peaks at a plasmon, where ε₁ passes through zero. A peak at which ε₁ stays far from zero comes from transitions between bands, and the main plasmon can lie above the range shown. Local fields, which are left out, move such peaks, and transitions above 30 eV count here only by their static part.

A free-standing film of thickness d passes the share |(1 − r²) e^(iδ) / (1 − r² e^(2iδ))|² of the light, with r = (√ε − 1)/(√ε + 1) and δ = 2π √ε d/λ. The table gives it in %, for the mean permittivity.

| Wavelength (nm) | 50 nm | 200 nm | 1000 nm |
| --- | --- | --- | --- |
| 193 | 2.2 | 0.0 | 0.0 |
| 248 | 12.5 | 0.1 | 0.0 |
| 355 | 45.4 | 18.0 | 0.1 |
| 405 | 54.3 | 64.7 | 53.8 |
| 486 | 58.1 | 78.8 | 99.4 |
| 589 | 64.5 | 60.8 | 84.1 |
| 656 | 68.4 | 72.6 | 64.1 |
| 1064 | 83.7 | 78.9 | 87.9 |
| 1550 | 91.4 | 63.0 | 66.1 |
| 2500 | 96.4 | 70.3 | 66.4 |

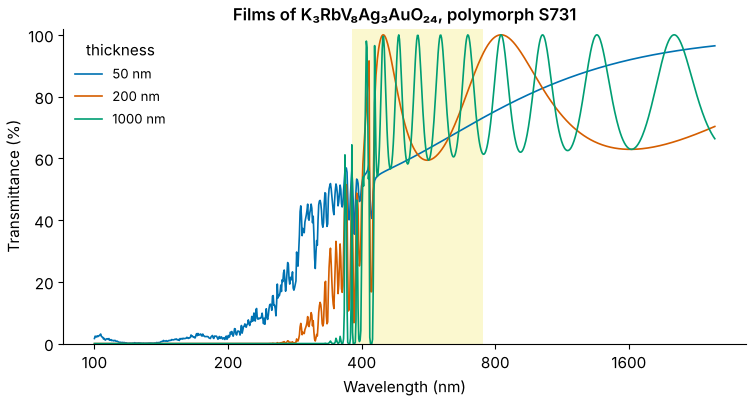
The transmittance of free-standing films of fine grains, with their interference fringes, moved up by 1.10 eV to HSE06's gap. Yellow marks the visible range.

#### Refractive index

Under the gap the principal indices are the roots of the tensor's eigenvalues, and the birefringence is the greatest less the least. The lattice's part, which lowers the index in the infrared, is left out.

| Wavelength (nm) | Least | Middle | Greatest | Mean | Birefringence |
| --- | --- | --- | --- | --- | --- |
| 486 | 1.983 | 2.234 | 2.310 | 2.176 | 0.327 |
| 589 | 1.938 | 2.163 | 2.230 | 2.110 | 0.292 |
| 656 | 1.922 | 2.140 | 2.203 | 2.088 | 0.282 |
| 1064 | 1.886 | 2.089 | 2.146 | 2.040 | 0.259 |
| 1550 | 1.876 | 2.075 | 2.129 | 2.027 | 0.253 |
| 2500 | 1.870 | 2.067 | 2.121 | 2.020 | 0.250 |
| 5000 | 1.868 | 2.064 | 2.117 | 2.016 | 0.249 |

The Abbe number is (n₅₈₉ − 1)/(n₄₈₆ − n₆₅₆) = 1.1102/0.08728 = 13. Infrared phonons and excitons, which are missing, would both lower it.

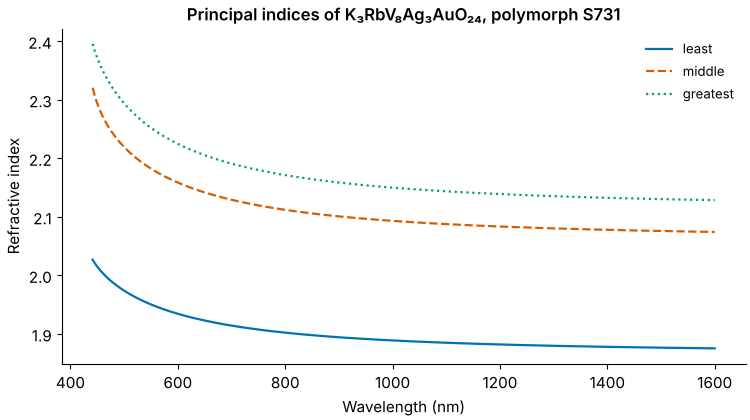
The three principal refractive indices where the crystal doesn't absorb by direct transitions, moved up by 1.10 eV to HSE06's gap. The lattice's part is left out.

Up to 2.18 eV the mean permittivity fits Sellmeier's form n² = 2.5368 + 1.5361 λ²/(λ² − 0.07104), with λ in µm, and misses by 2.6e-04 as a root mean square. From it come the group index, n − λ dn/dλ, and the dispersion of the group velocity, λ³/(2πc²) d²n/dλ². The lattice's part, which turns the dispersion negative in the infrared, is left out.

| Wavelength (nm) | Index | Group index | Dispersion (fs²/mm) |
| --- | --- | --- | --- |
| 589 | 2.114 | 2.349 | 962 |
| 656 | 2.092 | 2.266 | 749 |
| 1064 | 2.043 | 2.097 | 328 |
| 1550 | 2.030 | 2.053 | 203 |
| 2500 | 2.023 | 2.031 | 119 |

#### Excitons

The gap is indirect, so this is the exciton between the two band edges, and not the one that light makes directly. The band structure's run gave the edges' curvatures along x, y and z, as inverse masses in units of the free electron's: 0.121, 0.100, 0.178 for holes and 0.126, 0.147, 0.147 for electrons. Their means are 0.133 and 0.140, so the reduced mass is μ = 1/(0.133 + 0.140) = 3.663. With the electronic permittivity ε = 4.07, the hydrogen model binds an exciton by 13.606 eV × μ/ε² = 3005 meV, at a radius of 0.529 Å × ε/μ = 0.6 Å. That radius is under 8 Å, the least at which the model is trusted here, so the number only says that the exciton is tightly bound.

#### As a solar absorber

A film of thickness d with a mirror behind it absorbs the share 1 − exp(−2αd) of each energy in the standard spectrum AM1.5G (ASTM G173, 1000 W/m²), which gives its short-circuit current J. Its dark current is taken as the emission of a perfect absorber with its gap of 2.8930 eV, without spin–orbit coupling, at 300 K: J₀ = 2πq (kT)³ (x² + 2x + 2) exp(−x)/(h³c²) = 8.76e-43 mA/cm², with q the electron's charge and x the gap over kT. So a weak edge lowers the current, and isn't allowed to raise the open-circuit voltage, V = kT ln(J/J₀ + 1)/q. The efficiency is the greatest power on the diode's curve, J × V × the fill factor, over the sunlight's. All the sunlight above the gap would give 2.5 mA/cm² and 5.9%, which is Shockley and Queisser's limit. Defects, reflection and transport are left out.

| Thickness (nm) | J (mA/cm²) | Share of the light above the gap (%) | V (V) | Fill factor | Efficiency (%) |
| --- | --- | --- | --- | --- | --- |
| 50 | 0.66 | 26 | 2.493 | 0.943 | 1.5 |
| 100 | 1.01 | 40 | 2.504 | 0.943 | 2.4 |
| 200 | 1.34 | 54 | 2.511 | 0.943 | 3.2 |
| 500 | 1.63 | 66 | 2.516 | 0.943 | 3.9 |
| 1000 | 1.77 | 71 | 2.518 | 0.943 | 4.2 |
| 2000 | 1.87 | 75 | 2.520 | 0.943 | 4.4 |
| 5000 | 1.97 | 79 | 2.521 | 0.943 | 4.7 |

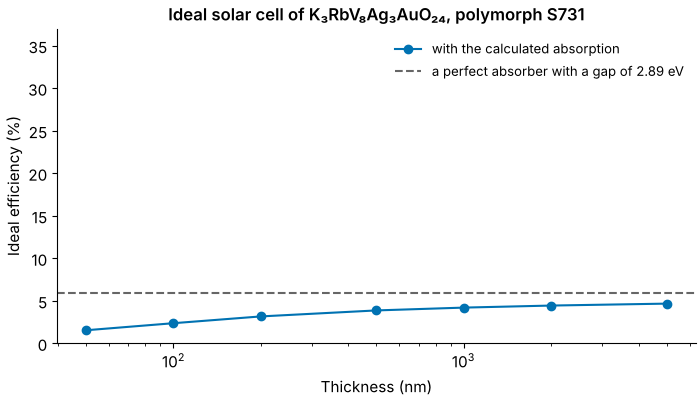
An ideal solar cell's efficiency against the film's thickness, with two passes of the light and a perfect absorber's dark current.

#### Error bars

Each value was found again from the coarser mesh's spectrum, and with the gap raised by its own error bar. Its error bar is the root of the sum of the two changes' squares. That covers the sampling of the Brillouin zone alone. The last column has each value with r²SCAN+rVV10's own gap, and so shows how much it hangs on the functional. Neither covers excitons, local fields or the lattice's motion.

|  | Finer mesh | Coarser mesh | Gap raised by its error bar | ± | With no shift |
| --- | --- | --- | --- | --- | --- |
| Mean electronic permittivity after the shift | 4.073 | 4.069 | 4.069 | 0.005 | 4.654 |
| Least principal permittivity | 3.486 | 3.483 | 3.484 | 0.004 | 3.913 |
| Greatest principal permittivity | 4.476 | 4.472 | 4.472 | 0.005 | 5.172 |
| Mean index at 589 nm | 2.1102 | 2.1094 | 2.1089 | 0.0015 | – |
| Birefringence at 589 nm without local fields | 0.2924 | 0.2926 | 0.2919 | 0.0006 | – |
| Abbe number | 12.7 | 12.7 | 12.8 | 0.1 | – |
| Energy at which absorption first reaches 1 per µm (eV) | 2.914 | 2.909 | 2.921 | 0.009 | 1.822 |
| Absorption 0.5 eV above the least direct gap (1/µm) | 4.85 | 4.13 | 5.11 | 0.76 | 3.32 |
| Absorption 1 eV above the least direct gap (1/µm) | 15.85 | 15.00 | 15.14 | 1.11 | 10.98 |
| Ideal solar efficiency of a 500 nm film (%) | 3.87 | 4.12 | 4.00 | 0.27 | 19.92 |
| Ideal solar efficiency of a 2 µm film (%) | 4.45 | 4.61 | 4.53 | 0.18 | 22.40 |
| Solar limit of a perfect absorber with the same gap (%) | 5.92 | 5.92 | 5.84 | 0.08 | 27.26 |
| Reflectance at 589 nm (%) | 12.74 | 12.72 | 12.72 | 0.02 | 18.83 |

The error bar of HSE06's gaps is the 0.0075 eV between its two meshes, and covers the mesh alone.

#### Limits

The shift rests on HSE06. Another hybrid can give another gap, which the error bars don't cover.

The exciton's radius is too small for the hydrogen model, so its binding is only a rough size.

Local fields differ between the axes, so they can change the birefringence by far more than its error bar here. A self-consistent response to a field includes them, and this spectrum doesn't.



Further known sources of error: the limited number of empty bands.

## Carrier masses of K3RbV8Ag3AuO24 (S731)

The bands are VASP's, in r²SCAN, with a Hubbard U where the polymorph has one.

The values are those of state S731, which stands for the polymorph.

### The bands

The cell, in Å, is the one relaxed in r²SCAN+rVV10, with 40 atoms. Tensors below are in its Cartesian frame, directions in square brackets are the nearest short multiples of its vectors, within 8°, and k-points are fractions of its reciprocal vectors.

```
    9.1404    -0.0137    -0.0700
   -2.3049     9.1066     0.1208
   -3.9456    -4.0850     7.3564
```

The density was found in r²SCAN without spin–orbit coupling, in VASP, with plane waves to 500 eV on a 4×4×4 mesh. rVV10, which serves the forces, is left out.

VASP printed these iterations, with the energy, its change and the residuals:

```
       N       E                     dE             d eps       ncg     rms          rms(c)
DAV:   1    -0.555881150759E+03   -0.55588E+03   -0.51916E+01 30240   0.108E+02    0.104E+02
DAV:   2    -0.715798030319E+03   -0.15992E+03   -0.75270E+02 29145   0.540E+02    0.883E+01
DAV:   3    -0.567811196613E+03    0.14799E+03   -0.29351E+02 29475   0.144E+02    0.506E+01
DAV:   4    -0.530879390861E+03    0.36932E+02   -0.74932E+01 30870   0.645E+01    0.343E+01
DAV:   5    -0.511512736089E+03    0.19367E+02   -0.42529E+01 29505   0.527E+01    0.169E+01
DAV:   6    -0.509598535703E+03    0.19142E+01   -0.18509E+01 30945   0.448E+01    0.102E+01
DAV:   7    -0.509479122653E+03    0.11941E+00   -0.67840E+00 30330   0.251E+01    0.698E+00
DAV:   8    -0.509221012650E+03    0.25811E+00   -0.10578E+00 29355   0.117E+01    0.393E+00
DAV:   9    -0.509275650284E+03   -0.54638E-01   -0.85177E-01 28830   0.122E+01    0.245E+00
DAV:  10    -0.509197524939E+03    0.78125E-01   -0.18162E-01 29970   0.538E+00    0.112E+00
DAV:  11    -0.509172621945E+03    0.24903E-01   -0.96231E-02 29115   0.334E+00    0.368E-01
DAV:  12    -0.509176681136E+03   -0.40592E-02   -0.29338E-02 32160   0.114E+00    0.369E-01
DAV:  13    -0.509175478169E+03    0.12030E-02   -0.51971E-03 30555   0.913E-01    0.123E-01
DAV:  14    -0.509175668756E+03   -0.19059E-03   -0.24783E-03 28815   0.333E-01    0.833E-02
DAV:  15    -0.509175860548E+03   -0.19179E-03   -0.29524E-04 16125   0.263E-01    0.877E-02
DAV:  16    -0.509175748953E+03    0.11160E-03   -0.11897E-04 14550   0.193E-01    0.535E-02
DAV:  17    -0.509175692399E+03    0.56554E-04   -0.15397E-04 15165   0.217E-01    0.293E-02
DAV:  18    -0.509175691034E+03    0.13648E-05   -0.77900E-05 13275   0.927E-02
   1 F= -.50917569E+03 E0= -.50917569E+03  d E =-.389750E-33
```

Transport needs the bands' slopes within a few kT of each edge, which a uniform mesh smooths over where a valley is narrow. So the levels were found on a 6×6×6 mesh. No band bends sharply enough near an edge to need a finer spacing there. The mesh has 112 distinct k-points. 8 valence and 14 conduction bands come within 1.2 eV of the edges, and BoltzTraP2 fitted each by a Fourier series that reaches 89 Å in real space. The density, the levels and the fit took 3367 s on 60 CPUs (Intel Xeon).

These are the levels in eV that VASP returned at those k-points, beginning with the nearest to either edge. V1 is the highest valence level and C1 the lowest conduction level.

| k | V3 | V2 | V1 | C1 | C2 | C3 |
| --- | --- | --- | --- | --- | --- | --- |
| (0, 0.5, 0.5) | 1.8788 | 1.9999 | 2.4195 | 4.2252 | 4.4117 | 4.4988 |
| (0.5, 0, 0) | 1.9043 | 2.0210 | 2.3702 | 4.2088 | 4.4164 | 4.4960 |
| (0, 0, 0) | 1.8889 | 2.0317 | 2.3775 | 4.2107 | 4.4130 | 4.5018 |
| (0.5, 0, 0.167) | 1.8938 | 2.0255 | 2.3689 | 4.2116 | 4.4183 | 4.5035 |
| (0.333, 0, 0) | 1.8972 | 2.0268 | 2.3712 | 4.2134 | 4.4121 | 4.5066 |
| (0.167, 0, 0) | 1.8900 | 2.0318 | 2.3748 | 4.2151 | 4.4122 | 4.4983 |
| (0.333, 0, −0.167) | 1.8821 | 2.0326 | 2.3712 | 4.2153 | 4.4127 | 4.5226 |
| (0.167, 0.167, −0.167) | 1.8939 | 2.0320 | 2.3769 | 4.2160 | 4.3950 | 4.5280 |
| (0.333, 0.167, −0.167) | 1.9016 | 2.0339 | 2.3690 | 4.2160 | 4.4057 | 4.5238 |
| (0.333, 0.167, 0) | 1.9001 | 2.0258 | 2.3667 | 4.2167 | 4.4100 | 4.5096 |
| (0.167, 0, −0.167) | 1.8801 | 2.0310 | 2.3767 | 4.2171 | 4.4034 | 4.5180 |
| (0.333, 0, 0.167) | 1.9036 | 2.0174 | 2.3704 | 4.2179 | 4.4096 | 4.5006 |
| (0.5, 0, 0.333) | 1.8665 | 2.0301 | 2.3722 | 4.2181 | 4.4219 | 4.5204 |
| (0.167, 0.5, 0.333) | 1.8778 | 1.9964 | 2.4095 | 4.2335 | 4.4212 | 4.5064 |
| (0, 0.333, −0.333) | 1.8834 | 2.0089 | 2.4092 | 4.2263 | 4.3983 | 4.5131 |
| (0.167, 0.5, 0.5) | 1.8946 | 2.0051 | 2.4091 | 4.2329 | 4.4213 | 4.5110 |
| (0, 0.167, −0.167) | 1.8881 | 2.0243 | 2.3881 | 4.2192 | 4.3955 | 4.5268 |
| (0.333, 0.167, −0.333) | 1.8807 | 2.0246 | 2.3787 | 4.2194 | 4.4086 | 4.5325 |
| (0.167, 0.167, 0) | 1.8970 | 2.0439 | 2.3664 | 4.2195 | 4.4010 | 4.5179 |
| (0, 0.167, 0) | 1.8920 | 2.0450 | 2.3738 | 4.2197 | 4.4097 | 4.5170 |
| (0.333, 0.167, 0.167) | 1.8851 | 2.0092 | 2.3683 | 4.2197 | 4.4210 | 4.5009 |
| (0, 0.333, 0.5) | 1.8935 | 1.9984 | 2.4081 | 4.2315 | 4.4041 | 4.5064 |
| (0.167, 0.167, −0.333) | 1.8752 | 2.0107 | 2.3909 | 4.2204 | 4.3914 | 4.5296 |
| (0.167, 0.333, 0.5) | 1.8730 | 1.9926 | 2.4074 | 4.2245 | 4.4125 | 4.5087 |
| (0.167, −0.333, 0.333) | 1.8870 | 2.0043 | 2.4072 | 4.2413 | 4.4117 | 4.5132 |
| (0, 0, 0.167) | 1.8836 | 2.0282 | 2.3788 | 4.2213 | 4.4067 | 4.5014 |
| (0.5, 0.167, 0) | 1.8903 | 2.0148 | 2.3725 | 4.2216 | 4.4279 | 4.4984 |
| (0.5, 0, 0.5) | 1.8495 | 2.0308 | 2.3766 | 4.2218 | 4.4233 | 4.5341 |
| (0.5, 0.167, −0.167) | 1.9087 | 2.0228 | 2.3726 | 4.2220 | 4.4139 | 4.5062 |
| (0.333, 0.167, 0.333) | 1.8666 | 2.0013 | 2.3778 | 4.2223 | 4.4275 | 4.5040 |
| (0.333, 0, −0.333) | 1.8605 | 2.0306 | 2.3762 | 4.2226 | 4.4095 | 4.5350 |
| (0.333, 0.167, 0.5) | 1.8592 | 2.0090 | 2.3858 | 4.2227 | 4.4187 | 4.5230 |
| (0.333, 0, 0.333) | 1.8901 | 2.0185 | 2.3699 | 4.2244 | 4.4064 | 4.5104 |
| (0.167, 0.333, −0.333) | 1.8962 | 2.0198 | 2.3940 | 4.2248 | 4.4053 | 4.5148 |
| (0.167, −0.167, 0) | 1.8854 | 2.0362 | 2.3792 | 4.2250 | 4.4294 | 4.4931 |
| (0.5, 0.167, 0.167) | 1.8680 | 2.0163 | 2.3716 | 4.2250 | 4.4429 | 4.5008 |
| (0, 0.5, 0.333) | 1.9022 | 2.0179 | 2.4030 | 4.2302 | 4.4107 | 4.4965 |
| (0.5, 0.167, −0.333) | 1.8965 | 2.0329 | 2.3722 | 4.2261 | 4.4107 | 4.5218 |
| (0.167, 0, 0.167) | 1.8935 | 2.0232 | 2.3748 | 4.2272 | 4.4095 | 4.4872 |
| (0.333, 0, 0.5) | 1.8650 | 2.0253 | 2.3759 | 4.2272 | 4.4053 | 4.5299 |
| (0.167, 0.167, 0.167) | 1.8957 | 2.0305 | 2.3648 | 4.2276 | 4.4042 | 4.5090 |
| (0.167, 0.167, 0.5) | 1.8746 | 1.9961 | 2.3898 | 4.2278 | 4.3968 | 4.5168 |
| (0.333, 0.5, 0.333) | 1.8820 | 1.9932 | 2.3991 | 4.2480 | 4.4429 | 4.5231 |
| (0.167, 0.333, 0.333) | 1.8866 | 1.9930 | 2.3934 | 4.2293 | 4.4178 | 4.4976 |
| (0, 0.333, −0.167) | 1.9002 | 2.0409 | 2.3860 | 4.2294 | 4.3995 | 4.5124 |
| (0.333, −0.167, 0) | 1.8801 | 2.0245 | 2.3778 | 4.2299 | 4.4373 | 4.4903 |
| (0.5, 0.167, 0.333) | 1.8542 | 2.0211 | 2.3773 | 4.2299 | 4.4383 | 4.5205 |
| (0.167, 0.333, −0.167) | 1.9062 | 2.0532 | 2.3714 | 4.2303 | 4.4031 | 4.5083 |
| (0.5, 0.167, 0.5) | 1.8662 | 2.0302 | 2.3777 | 4.2307 | 4.4202 | 4.5375 |
| (0.167, 0, −0.333) | 1.8737 | 2.0242 | 2.3789 | 4.2314 | 4.3919 | 4.5323 |
| (0.167, 0.167, 0.333) | 1.8918 | 2.0033 | 2.3740 | 4.2314 | 4.4044 | 4.5062 |
| (0.167, −0.167, 0.167) | 1.8852 | 2.0190 | 2.3901 | 4.2320 | 4.4126 | 4.4923 |
| (0, 0.167, −0.333) | 1.8810 | 2.0058 | 2.3961 | 4.2331 | 4.3870 | 4.5186 |
| (0.167, −0.333, 0.167) | 1.8848 | 2.0203 | 2.3956 | 4.2383 | 4.4149 | 4.5204 |
| (0.167, −0.167, −0.167) | 1.8804 | 2.0487 | 2.3718 | 4.2330 | 4.4318 | 4.4981 |
| (0.333, 0.333, 0.5) | 1.8815 | 2.0062 | 2.3926 | 4.2331 | 4.4280 | 4.5258 |
| (0.333, 0.333, −0.333) | 1.9055 | 2.0318 | 2.3779 | 4.2334 | 4.4176 | 4.5226 |
| (0, 0.167, 0.167) | 1.8923 | 2.0502 | 2.3667 | 4.2336 | 4.4156 | 4.5025 |
| (0.333, −0.167, −0.167) | 1.8681 | 2.0347 | 2.3733 | 4.2336 | 4.4406 | 4.5001 |
| (0.333, −0.167, 0.167) | 1.9001 | 2.0150 | 2.3824 | 4.2337 | 4.4188 | 4.4932 |
| (0.333, 0.333, 0.333) | 1.8641 | 1.9879 | 2.3922 | 4.2348 | 4.4424 | 4.5111 |
| (0.167, 0.333, 0.167) | 1.8968 | 2.0286 | 2.3711 | 4.2354 | 4.4121 | 4.4949 |
| (0.167, −0.333, 0.5) | 1.9168 | 2.0194 | 2.3928 | 4.2472 | 4.4214 | 4.5025 |
| (0.167, 0.333, 0) | 1.9012 | 2.0587 | 2.3625 | 4.2360 | 4.4055 | 4.4985 |
| (0.333, 0.333, −0.167) | 1.9062 | 2.0385 | 2.3691 | 4.2364 | 4.4169 | 4.5104 |
| (0.333, −0.333, 0.167) | 1.8767 | 2.0043 | 2.3917 | 4.2504 | 4.4380 | 4.5088 |
| (0.333, 0.333, 0.167) | 1.8727 | 1.9961 | 2.3777 | 4.2370 | 4.4427 | 4.4984 |
| (0.333, −0.333, 0.333) | 1.9088 | 2.0110 | 2.3911 | 4.2513 | 4.4301 | 4.5068 |
| (0.333, 0.333, 0) | 1.8901 | 2.0194 | 2.3696 | 4.2384 | 4.4275 | 4.5008 |
| (0, 0.333, 0) | 1.9005 | 2.0708 | 2.3659 | 4.2387 | 4.4040 | 4.5049 |
| (0.333, 0.5, 0.167) | 1.8702 | 1.9934 | 2.3892 | 4.2521 | 4.4478 | 4.5178 |
| (0.333, 0.5, 0.5) | 1.9086 | 2.0212 | 2.3888 | 4.2463 | 4.4408 | 4.5188 |
| (0.167, 0.5, −0.333) | 1.9137 | 2.0427 | 2.3845 | 4.2397 | 4.4196 | 4.5060 |
| (0, 0.333, 0.333) | 1.9119 | 2.0272 | 2.3829 | 4.2400 | 4.4096 | 4.4999 |
| (0.167, −0.167, 0.333) | 1.9064 | 2.0089 | 2.3880 | 4.2480 | 4.4023 | 4.4861 |
| (0.333, −0.167, 0.333) | 1.9131 | 2.0230 | 2.3764 | 4.2404 | 4.4057 | 4.5048 |
| (0.333, −0.167, −0.333) | 1.8682 | 2.0411 | 2.3738 | 4.2411 | 4.4215 | 4.5271 |
| (0.167, 0.5, 0.167) | 1.8935 | 2.0228 | 2.3864 | 4.2413 | 4.4185 | 4.4994 |
| (0.167, 0, 0.333) | 1.9024 | 2.0115 | 2.3709 | 4.2420 | 4.3986 | 4.4915 |
| (0, 0.5, 0.167) | 1.9085 | 2.0614 | 2.3740 | 4.2421 | 4.4058 | 4.4916 |
| (0.167, −0.333, 0) | 1.8897 | 2.0491 | 2.3758 | 4.2432 | 4.4240 | 4.5184 |
| (0.333, −0.167, 0.5) | 1.8919 | 2.0392 | 2.3723 | 4.2441 | 4.4055 | 4.5266 |
| (0, 0.333, 0.167) | 1.9049 | 2.0668 | 2.3639 | 4.2442 | 4.4078 | 4.4993 |
| (0.167, 0, 0.5) | 1.8909 | 2.0141 | 2.3733 | 4.2442 | 4.3893 | 4.5135 |
| (0, 0.167, 0.5) | 1.9032 | 2.0029 | 2.3839 | 4.2476 | 4.3943 | 4.4989 |
| (0.5, 0.333, −0.333) | 1.9121 | 2.0280 | 2.3771 | 4.2449 | 4.4260 | 4.5174 |
| (0, 0, 0.333) | 1.8905 | 2.0177 | 2.3758 | 4.2453 | 4.3960 | 4.4887 |
| (0.5, 0.333, 0.333) | 1.8724 | 2.0138 | 2.3828 | 4.2490 | 4.4511 | 4.5246 |
| (0.5, 0.5, 0.333) | 1.9004 | 2.0178 | 2.3827 | 4.2557 | 4.4563 | 4.5130 |
| (0.5, 0.5, 0.167) | 1.8754 | 1.9981 | 2.3826 | 4.2611 | 4.4675 | 4.5095 |
| (0.5, 0.333, 0.5) | 1.8977 | 2.0302 | 2.3789 | 4.2459 | 4.4328 | 4.5260 |
| (0.5, 0.333, −0.167) | 1.8972 | 2.0093 | 2.3797 | 4.2469 | 4.4348 | 4.5096 |
| (0, 0.167, 0.333) | 1.9033 | 2.0299 | 2.3687 | 4.2477 | 4.4083 | 4.4924 |
| (0.167, −0.167, −0.333) | 1.8921 | 2.0468 | 2.3693 | 4.2481 | 4.4169 | 4.5041 |
| (0.5, 0.333, 0) | 1.8694 | 2.0012 | 2.3769 | 4.2483 | 4.4571 | 4.5023 |
| (0.333, −0.333, 0) | 1.8729 | 2.0184 | 2.3798 | 4.2513 | 4.4564 | 4.5041 |
| (0, 0.5, 0) | 1.9057 | 2.0836 | 2.3616 | 4.2488 | 4.4029 | 4.4886 |
| (0.5, 0.5, 0.5) | 1.9124 | 2.0313 | 2.3792 | 4.2518 | 4.4528 | 4.5144 |
| (0.167, 0.5, −0.167) | 1.9075 | 2.0710 | 2.3660 | 4.2492 | 4.4155 | 4.4973 |
| (0.5, 0.5, 0) | 1.8648 | 1.9937 | 2.3789 | 4.2626 | 4.4757 | 4.5070 |
| (0.5, 0.333, 0.167) | 1.8620 | 2.0025 | 2.3783 | 4.2495 | 4.4698 | 4.5036 |
| (0.333, −0.333, 0.5) | 1.9133 | 2.0381 | 2.3784 | 4.2524 | 4.4361 | 4.5063 |
| (0.167, 0.5, 0) | 1.8985 | 2.0595 | 2.3677 | 4.2502 | 4.4144 | 4.4954 |
| (0.333, 0.5, −0.333) | 1.9109 | 2.0449 | 2.3747 | 4.2508 | 4.4406 | 4.5101 |
| (0.167, −0.333, −0.167) | 1.8954 | 2.0674 | 2.3666 | 4.2509 | 4.4306 | 4.5076 |
| (0.167, −0.333, −0.333) | 1.9114 | 2.0564 | 2.3718 | 4.2520 | 4.4305 | 4.4991 |
| (0.333, 0.5, 0) | 1.8795 | 2.0145 | 2.3760 | 4.2568 | 4.4473 | 4.5093 |
| (0.167, −0.167, 0.5) | 1.9125 | 2.0252 | 2.3745 | 4.2558 | 4.4052 | 4.4897 |
| (0.333, −0.333, −0.167) | 1.8763 | 2.0356 | 2.3741 | 4.2548 | 4.4656 | 4.4972 |
| (0.333, −0.333, −0.333) | 1.8936 | 2.0479 | 2.3731 | 4.2553 | 4.4494 | 4.5066 |
| (0.333, 0.5, −0.167) | 1.8951 | 2.0375 | 2.3721 | 4.2573 | 4.4429 | 4.5047 |
| (0, 0, 0.5) | 1.9019 | 2.0092 | 2.3713 | 4.2589 | 4.3917 | 4.4782 |

BoltzTraP2 returned 2.4195 eV for the valence band's top and 4.2088 eV for the conduction band's bottom. Their difference is a gap of 1.789 eV, against 1.794 eV in the run that relaxed the cell, which had rVV10 and other settings. A semilocal gap is too narrow, and a hybrid functional widens it by mixing in exact exchange. In separate runs in our DFT code, the dielectric-dependent hybrid of r²SCAN made this state's gap 1.922 eV wider than r²SCAN did, so for transport the two sides were moved that much further apart. That matters only for carriers that heat excites across it, and leaves the masses as they are.

A series can swing between its points, so 40 further k-points beside the edges were calculated and kept out of the fit:

| k | V1 calculated | V1 fitted | C1 calculated | C1 fitted |
| --- | --- | --- | --- | --- |
| (−0.012, 0.012, 0.007) | 2.3775 | 2.3775 | 4.2109 | 4.2108 |
| (−0.009, −0.045, 0.035) | 2.3779 | 2.3779 | 4.2113 | 4.2113 |
| (0.032, 0.031, −0.016) | 2.3772 | 2.3772 | 4.2111 | 4.2111 |
| (0.059, −0.106, 0.009) | 2.3781 | 2.3781 | 4.2151 | 4.2152 |
| (−0.012, 0.345, −0.493) | 2.4096 | 2.4096 | 4.2313 | 4.2313 |
| (−0.009, 0.288, −0.465) | 2.4050 | 2.4051 | 4.2342 | 4.2342 |
| (0.032, 0.364, 0.484) | 2.4116 | 2.4116 | 4.2279 | 4.2279 |
| (0.059, 0.227, −0.491) | 2.3968 | 2.3968 | 4.2336 | 4.2336 |
| (−0.012, 0.345, −0.326) | 2.4093 | 2.4093 | 4.2268 | 4.2268 |
| (−0.009, 0.288, −0.298) | 2.4051 | 2.4051 | 4.2266 | 4.2265 |
| (0.032, 0.364, −0.349) | 2.4092 | 2.4092 | 4.2251 | 4.2251 |
| (0.059, 0.227, −0.324) | 2.4005 | 2.4006 | 4.2239 | 4.2239 |
| (−0.012, −0.488, −0.493) | 2.4194 | 2.4194 | 4.2252 | 4.2252 |
| (−0.009, 0.455, −0.465) | 2.4190 | 2.4189 | 4.2256 | 4.2256 |
| (0.032, −0.469, 0.484) | 2.4188 | 2.4188 | 4.2261 | 4.2261 |
| (0.059, 0.394, −0.491) | 2.4158 | 2.4157 | 4.2251 | 4.2251 |
| (0.155, 0.012, 0.007) | 2.3746 | 2.3746 | 4.2149 | 4.2149 |
| (0.158, −0.045, 0.035) | 2.3776 | 2.3776 | 4.2174 | 4.2174 |
| (0.199, 0.031, −0.016) | 2.3725 | 2.3725 | 4.2146 | 4.2146 |
| (0.226, −0.106, 0.009) | 2.3782 | 2.3782 | 4.2226 | 4.2225 |
| (0.155, −0.488, 0.34) | 2.4109 | 2.4109 | 4.2330 | 4.2330 |
| (0.158, 0.455, 0.368) | 2.4102 | 2.4102 | 4.2305 | 4.2304 |
| (0.199, −0.469, 0.318) | 2.4085 | 2.4085 | 4.2377 | 4.2377 |
| (0.226, 0.394, 0.343) | 2.4016 | 2.4016 | 4.2319 | 4.2320 |
| (0.155, −0.488, −0.493) | 2.4090 | 2.4090 | 4.2330 | 4.2330 |
| (0.158, 0.455, −0.465) | 2.4085 | 2.4085 | 4.2297 | 4.2297 |
| (0.199, −0.469, 0.484) | 2.4051 | 2.4051 | 4.2378 | 4.2378 |
| (0.226, 0.394, −0.491) | 2.4041 | 2.4041 | 4.2298 | 4.2298 |
| (0.322, 0.012, 0.007) | 2.3709 | 2.3709 | 4.2134 | 4.2134 |
| (0.325, −0.045, 0.035) | 2.3738 | 2.3738 | 4.2172 | 4.2172 |
| (0.365, 0.031, −0.016) | 2.3698 | 2.3697 | 4.2110 | 4.2110 |
| (0.392, −0.106, 0.009) | 2.3744 | 2.3743 | 4.2198 | 4.2198 |
| (0.488, 0.012, 0.007) | 2.3702 | 2.3702 | 4.2089 | 4.2089 |
| (0.491, −0.045, 0.035) | 2.3706 | 2.3705 | 4.2100 | 4.2100 |
| (−0.468, 0.031, −0.016) | 2.3707 | 2.3706 | 4.2099 | 4.2099 |
| (−0.441, −0.106, 0.009) | 2.3697 | 2.3697 | 4.2124 | 4.2124 |
| (0.488, 0.012, 0.174) | 2.3688 | 2.3688 | 4.2120 | 4.2120 |
| (0.491, −0.045, 0.202) | 2.3691 | 2.3692 | 4.2133 | 4.2133 |
| (−0.468, 0.031, 0.151) | 2.3692 | 2.3692 | 4.2125 | 4.2125 |
| (−0.441, −0.106, 0.176) | 2.3693 | 2.3693 | 4.2138 | 4.2138 |

Over all the bands, weighted by how near each level is to its edge, the root mean square miss is 0.2 meV. The series doesn't overshoot the calculated edges.

### Valleys and band edges

A valley is a minimum of a band's distance from the gap. Minima with a barrier of under 15 meV between them count as one valley, which is placed at a point of symmetry if it holds one, and its depth is that of its lowest point. These lie within 0.3 eV of their edge. Copies are those that symmetry makes, less any that are joined in that way, and more copies or bands hold more carriers at the same energy.

| Carriers | k | Depth (eV) | Copies | Bands |
| --- | --- | --- | --- | --- |
| holes | (0, 0.5, 0.5) | 0.000 | 1 | 1 |
| electrons | (0.5, 0, 0) | 0.000 | 1 | 1 |
| electrons | (0, 0, 0.5) | 0.176 | 1 | 1 |
| electrons | (0, 0, 0.5) | 0.269 | 1 | 1 |

The highest valence band is 0.06 eV wide among the calculated points, and the lowest conduction band 0.05 eV.

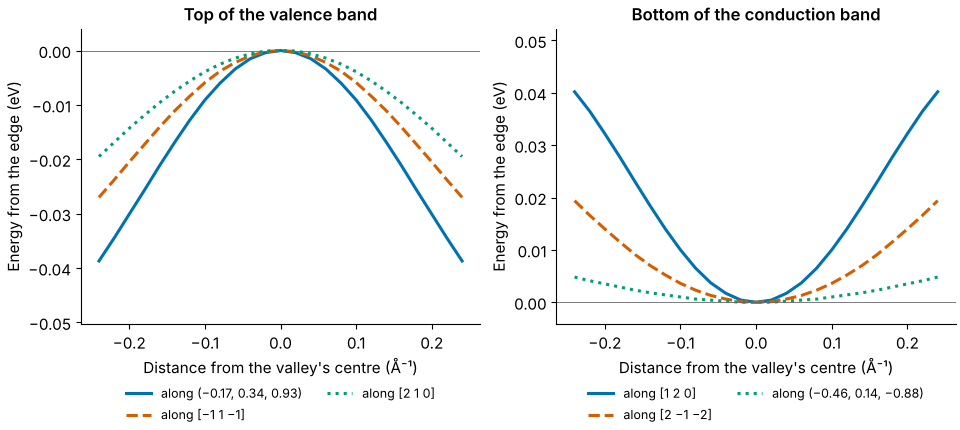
The interpolated bands of K3RbV8Ag3AuO24 (S731) near each edge, in r²SCAN, along the three principal axes of that side's conductivity. Thick lines are the band at the edge, and thin ones any of the next three that come into view. The two panels have their own scales.

The band at the holes' edge, in eV from that edge, through k = (0, 0.5, 0.5):

| Distance (Å⁻¹) | Along (−0.17, 0.34, 0.93) | Along [−1 1 −1] | Along [2 1 0] |
| --- | --- | --- | --- |
| −0.24 | −0.0387 | −0.0270 | −0.0195 |
| −0.22 | −0.0345 | −0.0238 | −0.0169 |
| −0.20 | −0.0301 | −0.0205 | −0.0143 |
| −0.18 | −0.0257 | −0.0173 | −0.0119 |
| −0.16 | −0.0212 | −0.0141 | −0.0096 |
| −0.14 | −0.0169 | −0.0111 | −0.0075 |
| −0.12 | −0.0128 | −0.0084 | −0.0056 |
| −0.10 | −0.0091 | −0.0059 | −0.0039 |
| −0.08 | −0.0060 | −0.0038 | −0.0025 |
| −0.06 | −0.0034 | −0.0022 | −0.0014 |
| −0.04 | −0.0015 | −0.0010 | −0.0006 |
| −0.02 | −0.0004 | −0.0002 | −0.0001 |
| 0.00 | 0.0000 | 0.0000 | 0.0000 |
| 0.02 | −0.0004 | −0.0002 | −0.0001 |
| 0.04 | −0.0015 | −0.0010 | −0.0006 |
| 0.06 | −0.0034 | −0.0022 | −0.0014 |
| 0.08 | −0.0060 | −0.0038 | −0.0025 |
| 0.10 | −0.0091 | −0.0059 | −0.0039 |
| 0.12 | −0.0128 | −0.0084 | −0.0056 |
| 0.14 | −0.0169 | −0.0111 | −0.0075 |
| 0.16 | −0.0212 | −0.0141 | −0.0096 |
| 0.18 | −0.0257 | −0.0173 | −0.0119 |
| 0.20 | −0.0301 | −0.0205 | −0.0143 |
| 0.22 | −0.0345 | −0.0238 | −0.0169 |
| 0.24 | −0.0387 | −0.0270 | −0.0195 |

Its rise is its mean move away from the gap at ±0.04 Å⁻¹, and a parabola has m/mₑ = 3.81 eV Å² × k² over that rise. These masses are the fitted series' at this one point, and the next section's average over all the warm carriers.

| Along | Rise (meV) | Mass (mₑ) |
| --- | --- | --- |
| (−0.17, 0.34, 0.93) | 1.50 | 4.1 |
| [−1 1 −1] | 1.00 | 6.1 |
| [2 1 0] | 0.60 | 10 |

The band at the electrons' edge, in eV from that edge, through k = (0.5, 0, 0):

| Distance (Å⁻¹) | Along [1 2 0] | Along [2 −1 −2] | Along (−0.46, 0.14, −0.88) |
| --- | --- | --- | --- |
| −0.24 | 0.0402 | 0.0194 | 0.0048 |
| −0.22 | 0.0365 | 0.0166 | 0.0041 |
| −0.20 | 0.0322 | 0.0140 | 0.0035 |
| −0.18 | 0.0277 | 0.0115 | 0.0029 |
| −0.16 | 0.0230 | 0.0091 | 0.0023 |
| −0.14 | 0.0184 | 0.0070 | 0.0018 |
| −0.12 | 0.0140 | 0.0052 | 0.0014 |
| −0.10 | 0.0100 | 0.0036 | 0.0010 |
| −0.08 | 0.0065 | 0.0023 | 0.0006 |
| −0.06 | 0.0037 | 0.0013 | 0.0004 |
| −0.04 | 0.0017 | 0.0006 | 0.0002 |
| −0.02 | 0.0004 | 0.0001 | 0.0000 |
| 0.00 | 0.0000 | 0.0000 | 0.0000 |
| 0.02 | 0.0004 | 0.0001 | 0.0000 |
| 0.04 | 0.0017 | 0.0006 | 0.0002 |
| 0.06 | 0.0037 | 0.0013 | 0.0004 |
| 0.08 | 0.0065 | 0.0023 | 0.0006 |
| 0.10 | 0.0100 | 0.0036 | 0.0010 |
| 0.12 | 0.0140 | 0.0052 | 0.0014 |
| 0.14 | 0.0184 | 0.0070 | 0.0018 |
| 0.16 | 0.0230 | 0.0091 | 0.0023 |
| 0.18 | 0.0277 | 0.0115 | 0.0029 |
| 0.20 | 0.0322 | 0.0140 | 0.0035 |
| 0.22 | 0.0365 | 0.0166 | 0.0041 |
| 0.24 | 0.0402 | 0.0194 | 0.0048 |

Its rises and masses are found in the same way.

| Along | Rise (meV) | Mass (mₑ) |
| --- | --- | --- |
| [1 2 0] | 1.70 | 3.6 |
| [2 −1 −2] | 0.60 | 10 |
| (−0.46, 0.14, −0.88) | 0.20 | flat |

### Effective masses

The mass that counts for conduction averages over every valley and band that the carriers occupy. With one time τ between collisions, σ = ne²τ/m, so the calculated σ/τ and n give the tensor 1/m without any knowledge of τ.

For holes at 300 K, BoltzTraP2 returned these densities and conductivities, with σ/τ in 10¹⁶ S/(m s):

| Fermi level into the band (eV) | Holes per cm³ | xx | xy | xz | yy | yz | zz |
| --- | --- | --- | --- | --- | --- | --- | --- |
| −0.290 | 1.05×10¹⁶ | 0.0005 | −0.0001 | −0.0001 | 0.0007 | 0.0002 | 0.0012 |
| −0.270 | 2.27×10¹⁶ | 0.0012 | −0.0003 | −0.0002 | 0.0015 | 0.0004 | 0.0025 |
| −0.250 | 4.91×10¹⁶ | 0.0025 | −0.0006 | −0.0004 | 0.0033 | 0.0008 | 0.0054 |
| −0.230 | 1.06×10¹⁷ | 0.0055 | −0.0012 | −0.0008 | 0.0071 | 0.0018 | 0.0118 |
| −0.210 | 2.31×10¹⁷ | 0.0119 | −0.0026 | −0.0018 | 0.0153 | 0.0039 | 0.0255 |
| −0.190 | 5.00×10¹⁷ | 0.0257 | −0.0057 | −0.0038 | 0.0332 | 0.0083 | 0.0552 |
| −0.170 | 1.08×10¹⁸ | 0.0558 | −0.0124 | −0.0083 | 0.0718 | 0.0181 | 0.1197 |
| −0.150 | 2.35×10¹⁸ | 0.1207 | −0.0268 | −0.0180 | 0.1555 | 0.0392 | 0.2591 |
| −0.130 | 5.08×10¹⁸ | 0.2610 | −0.0578 | −0.0390 | 0.3362 | 0.0847 | 0.5601 |
| −0.110 | 1.10×10¹⁹ | 0.5624 | −0.1246 | −0.0841 | 0.7247 | 0.1826 | 1.2072 |
| −0.090 | 2.37×10¹⁹ | 1.2036 | −0.2661 | −0.1800 | 1.5522 | 0.3916 | 2.5852 |
| −0.070 | 5.08×10¹⁹ | 2.5384 | −0.5593 | −0.3801 | 3.2792 | 0.8293 | 5.4607 |

Between those rows, the 1.0×10¹⁷ holes per cm³ of a net doping of 10¹⁷ have this σ/τ, in the same unit:

```
    0.005150    -0.001142    -0.000769
   -0.001142     0.006632     0.001669
   -0.000769     0.001669     0.011047
```

Dividing by ne²/mₑ = 0.2818, also in that unit, gives 1/m in 1/mₑ:

```
    0.01827    -0.00405    -0.00273
   -0.00405     0.02353     0.00592
   -0.00273     0.00592     0.03920
```

Its principal masses are 24 along (−0.17, 0.34, 0.93), over 30 along [−1 1 −1] and over 30 along [2 1 0]. The conductivity mass of grains side by side is their harmonic mean, 37.0 mₑ, which says only that the band is flat and its carriers are localised. The Fermi level lies 0.232 eV from the edge, inside the gap, where one parabolic band of free electrons would hold 3.23×10¹⁵ per cm³. The density-of-states mass is therefore (1.00×10¹⁷/3.23×10¹⁵)^(2/3) = 9.87 mₑ.

With four different tenths of the k-points left out of the fit, though never the two at the edges, the conductivity mass is 37.25, 37.04, 37.07 and 37.06. Its largest change, 0.22 mₑ, is taken as the error from the sampling.

For electrons at 300 K, BoltzTraP2 returned these densities and conductivities, with σ/τ in 10¹⁶ S/(m s):

| Fermi level into the band (eV) | Electrons per cm³ | xx | xy | xz | yy | yz | zz |
| --- | --- | --- | --- | --- | --- | --- | --- |
| −0.300 | 1.19×10¹⁶ | 0.0007 | 0.0002 | −0.0002 | 0.0019 | 0.0001 | 0.0004 |
| −0.280 | 2.58×10¹⁶ | 0.0015 | 0.0005 | −0.0004 | 0.0040 | 0.0003 | 0.0009 |
| −0.260 | 5.60×10¹⁶ | 0.0033 | 0.0012 | −0.0008 | 0.0088 | 0.0006 | 0.0020 |
| −0.240 | 1.21×10¹⁷ | 0.0072 | 0.0025 | −0.0017 | 0.0190 | 0.0013 | 0.0044 |
| −0.220 | 2.63×10¹⁷ | 0.0156 | 0.0054 | −0.0036 | 0.0413 | 0.0027 | 0.0094 |
| −0.200 | 5.70×10¹⁷ | 0.0337 | 0.0117 | −0.0078 | 0.0894 | 0.0060 | 0.0205 |
| −0.180 | 1.24×10¹⁸ | 0.0731 | 0.0254 | −0.0168 | 0.1938 | 0.0129 | 0.0443 |
| −0.160 | 2.68×10¹⁸ | 0.1583 | 0.0551 | −0.0364 | 0.4197 | 0.0279 | 0.0960 |
| −0.140 | 5.80×10¹⁸ | 0.3425 | 0.1192 | −0.0787 | 0.9078 | 0.0605 | 0.2077 |
| −0.120 | 1.25×10¹⁹ | 0.7391 | 0.2575 | −0.1698 | 1.9588 | 0.1305 | 0.4481 |
| −0.100 | 2.70×10¹⁹ | 1.5872 | 0.5540 | −0.3641 | 4.2043 | 0.2805 | 0.9614 |
| −0.080 | 5.79×10¹⁹ | 3.3720 | 1.1818 | −0.7711 | 8.9229 | 0.5970 | 2.0390 |

Between those rows, the 1.0×10¹⁷ electrons per cm³ of a net doping of 10¹⁷ have this σ/τ, in the same unit:

```
    0.005916     0.002058    -0.001361
    0.002058     0.015688     0.001044
   -0.001361     0.001044     0.003589
```

Dividing by ne²/mₑ = 0.2818, also in that unit, gives 1/m in 1/mₑ:

```
    0.02099     0.00730    -0.00483
    0.00730     0.05567     0.00371
   -0.00483     0.00371     0.01274
```

Its principal masses are 17 along [1 2 0], over 30 along [2 −1 −2] and over 30 along (0.46, −0.14, 0.88). The conductivity mass of grains side by side is their harmonic mean, 33.6 mₑ, which says only that the band is flat and its carriers are localised. The Fermi level lies 0.245 eV from the edge, inside the gap, where one parabolic band of free electrons would hold 1.92×10¹⁵ per cm³. The density-of-states mass is therefore (1.00×10¹⁷/1.92×10¹⁵)^(2/3) = 13.9 mₑ.

With four different tenths of the k-points left out of the fit, though never the two at the edges, the conductivity mass is 33.73, 33.63, 33.60 and 33.60. Its largest change, 0.17 mₑ, is taken as the error from the sampling. BoltzTraP2's four fits and sums, for both carriers, took 10 s on 4 CPUs (AMD EPYC).

Hotter carriers reach further from the edge, where a band is no longer a parabola and other valleys begin:

| Carriers | T (K) | Lightest | Middle | Heaviest | Conductivity mass | Density-of-states mass |
| --- | --- | --- | --- | --- | --- | --- |
| holes | 300 | 23.9 | over 30 | over 30 | over 30 | 9.87 |
| holes | 600 | over 30 | over 30 | over 30 | over 30 | 7.80 |
| holes | 900 | over 30 | over 30 | over 30 | over 30 | 6.16 |
| electrons | 300 | 17.4 | over 30 | over 30 | over 30 | 13.9 |
| electrons | 600 | over 30 | over 30 | over 30 | over 30 | 9.48 |
| electrons | 900 | over 30 | over 30 | over 30 | over 30 | 7.46 |

### The undoped crystal

A band holds carriers as N = 2(m kT/2πħ²)^(3/2) levels at its edge would, with m the density-of-states mass above. Heat then excites nᵢ = √(N_c N_v) exp(−E_g/2kT) of each kind. The gap is 1.789 + 1.922 = 3.711 eV, with the correction from the dielectric-dependent hybrid of r²SCAN, and is kept at its value for atoms at rest. Hybrids differ in how much exact exchange they mix in, and so in the gap. In the calculation of this polymorph's optics, HSE06 widens it by 2.893 − 1.794 = 1.099 eV. That would multiply nᵢ at 300 K by exp((1.922 − 1.099) eV/2kT), which is about 8.2×10⁶, and shows how uncertain nᵢ is.

| T (K) | N_c (per cm³) | N_v (per cm³) | E_g/2kT | nᵢ (per cm³) | Fermi level above the valence top (eV) |
| --- | --- | --- | --- | --- | --- |
| 300 | 1.31×10²¹ | 7.78×10²⁰ | 71.78 | 6.76×10⁻¹¹ | 1.849 |
| 600 | 2.07×10²¹ | 1.55×10²¹ | 35.89 | 4.64×10⁵ | 1.848 |
| 900 | 2.66×10²¹ | 1.99×10²¹ | 23.93 | 9.36×10¹⁰ | 1.845 |

### Limits

A mass's error bar is its largest change when a tenth of the k-points is left out of the fit. That covers the sampling alone, and not the functional or the model. Spin–orbit coupling is left out of S731, though heavy elements make up much of a band edge in the run that relaxed the cell, so that side's mass is uncertain. No Boltzmann mobility is given for holes. The holes' conductivity mass is over 3 electron masses, so they would go only about an atomic spacing between collisions, and band transport doesn't describe them. No Boltzmann mobility is given for electrons. The electrons' conductivity mass is over 3 electron masses, so they would go only about an atomic spacing between collisions, and band transport doesn't describe them. Whether the crystal can be doped is a question for its defects.

## Thermoelectric transport in K3RbV8Ag3AuO24 (S731)

The bands are VASP's, in r²SCAN, with a Hubbard U where the polymorph has one.

The values are those of state S731, which stands for the polymorph. The bands, and any rates of scattering, are those of the calculation of the carriers.

### From the bands alone

The Seebeck coefficient S is the mean entropy that a carrier takes with it, over its charge. It depends on how the time between collisions changes with energy, and not on its size, so with few carriers, all of one kind, the bands nearly settle it. Rigid bands are filled to each doping. Two simple models show how much it hangs on the scattering: one time for all carriers, and a rate in proportion to the density of states, as sound waves give. σ/τ is the conductivity for each second of that one time. A mean S is tr(σS)/tr σ, in which each direction counts by its conductivity, so off-diagonal terms can put it outside the three entries shown. The second model's rate can turn the sign of S, which is that model's doing and no prediction. Where heat excites about as many carriers as the doping gives, electrons and holes cancel in S, which then hangs on the gap and on the ratio of their times.

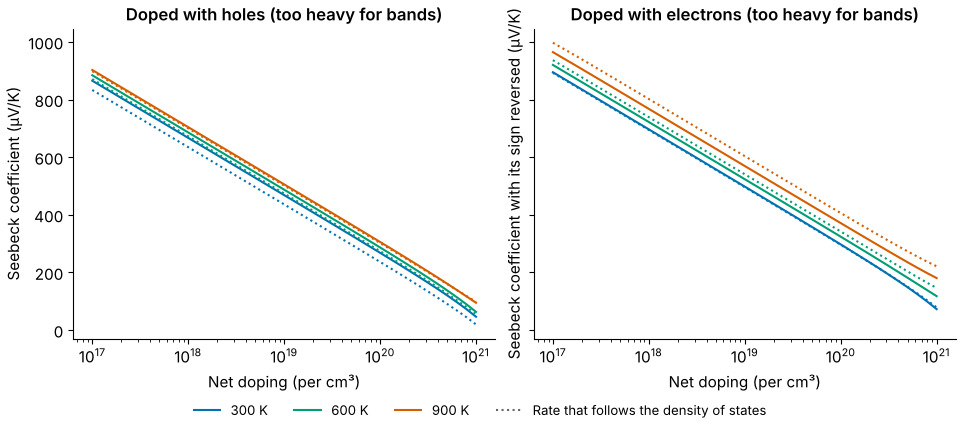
The Seebeck coefficient of K3RbV8Ag3AuO24 (S731) from its bands alone, for grains side by side. Solid lines give every carrier the same time between collisions, and dotted ones a rate of scattering in proportion to the density of states. Where the carriers are too heavy for bands, the values are only formal.

With holes, which are too heavy for band transport, so that these are formal values, BoltzTraP2's sums give the following, with S in μV/K:

| T (K) | Net doping per cm³ | Fermi level into the band (eV) | S xx | S yy | S zz | Mean S | Mean S in the second model | σ/τ (S/(m s)) |
| --- | --- | --- | --- | --- | --- | --- | --- | --- |
| 300 | 10¹⁷ | −0.232 | +861 | +867 | +866 | +865 | +833 | 7.61×10¹³ |
| 300 | 3×10¹⁷ | −0.203 | +767 | +773 | +771 | +771 | +738 | 2.28×10¹⁴ |
| 300 | 10¹⁸ | −0.172 | +663 | +669 | +668 | +667 | +635 | 7.61×10¹⁴ |
| 300 | 3×10¹⁸ | −0.144 | +568 | +574 | +573 | +572 | +540 | 2.28×10¹⁵ |
| 300 | 10¹⁹ | −0.112 | +464 | +470 | +469 | +468 | +436 | 7.57×10¹⁵ |
| 300 | 3×10¹⁹ | −0.084 | +369 | +375 | +374 | +373 | +341 | 2.24×10¹⁶ |
| 300 | 10²⁰ | −0.052 | +264 | +270 | +269 | +268 | +236 | 7.20×10¹⁶ |
| 300 | 3×10²⁰ | −0.021 | +165 | +171 | +170 | +169 | +138 | 1.93×10¹⁷ |
| 300 | 10²¹ | +0.018 | +42 | +48 | +47 | +46 | +19 | 4.27×10¹⁷ |
| 600 | 10¹⁷ | −0.499 | +883 | +885 | +885 | +884 | +871 | 3.38×10¹³ |
| 600 | 3×10¹⁷ | −0.442 | +788 | +790 | +790 | +789 | +776 | 1.01×10¹⁴ |
| 600 | 10¹⁸ | −0.380 | +685 | +686 | +686 | +686 | +673 | 3.38×10¹⁴ |
| 600 | 3×10¹⁸ | −0.323 | +590 | +592 | +592 | +591 | +578 | 1.01×10¹⁵ |
| 600 | 10¹⁹ | −0.260 | +486 | +488 | +488 | +487 | +474 | 3.37×10¹⁵ |
| 600 | 3×10¹⁹ | −0.203 | +391 | +392 | +393 | +392 | +379 | 1.00×10¹⁶ |
| 600 | 10²⁰ | −0.140 | +286 | +287 | +287 | +287 | +274 | 3.25×10¹⁶ |
| 600 | 3×10²⁰ | −0.080 | +186 | +187 | +187 | +187 | +175 | 8.95×10¹⁶ |
| 600 | 10²¹ | −0.003 | +64 | +63 | +64 | +63 | +55 | 2.14×10¹⁷ |
| 900 | 10¹⁷ | −0.768 | +907 | +900 | +903 | +903 | +898 | 2.20×10¹³ |
| 900 | 3×10¹⁷ | −0.683 | +813 | +805 | +808 | +808 | +804 | 6.61×10¹³ |
| 900 | 10¹⁸ | −0.589 | +709 | +701 | +705 | +704 | +700 | 2.20×10¹⁴ |
| 900 | 3×10¹⁸ | −0.504 | +614 | +607 | +610 | +609 | +605 | 6.61×10¹⁴ |
| 900 | 10¹⁹ | −0.410 | +510 | +503 | +506 | +506 | +501 | 2.20×10¹⁵ |
| 900 | 3×10¹⁹ | −0.325 | +416 | +408 | +411 | +411 | +406 | 6.55×10¹⁵ |
| 900 | 10²⁰ | −0.230 | +311 | +303 | +306 | +306 | +302 | 2.13×10¹⁶ |
| 900 | 3×10²⁰ | −0.139 | +214 | +204 | +209 | +208 | +205 | 5.94×10¹⁶ |
| 900 | 10²¹ | −0.026 | +105 | +88 | +95 | +95 | +98 | 1.50×10¹⁷ |

With four different tenths of the k-points left out of the fit, the mean S at 300 K and 10¹⁹ holes per cm³ is +468.4, +468.3, +468.3 and +468.3.

With electrons, which are too heavy for band transport, so that these are formal values, BoltzTraP2's sums give the following, with S in μV/K:

| T (K) | Net doping per cm³ | Fermi level into the band (eV) | S xx | S yy | S zz | Mean S | Mean S in the second model | σ/τ (S/(m s)) |
| --- | --- | --- | --- | --- | --- | --- | --- | --- |
| 300 | 10¹⁷ | −0.245 | −900 | −892 | −891 | −895 | −892 | 8.40×10¹³ |
| 300 | 3×10¹⁷ | −0.217 | −805 | −798 | −796 | −800 | −798 | 2.52×10¹⁴ |
| 300 | 10¹⁸ | −0.185 | −701 | −694 | −693 | −696 | −694 | 8.40×10¹⁴ |
| 300 | 3×10¹⁸ | −0.157 | −607 | −599 | −598 | −602 | −600 | 2.52×10¹⁵ |
| 300 | 10¹⁹ | −0.126 | −503 | −495 | −494 | −498 | −496 | 8.37×10¹⁵ |
| 300 | 3×10¹⁹ | −0.097 | −408 | −400 | −399 | −403 | −401 | 2.50×10¹⁶ |
| 300 | 10²⁰ | −0.065 | −302 | −295 | −294 | −297 | −296 | 8.15×10¹⁶ |
| 300 | 3×10²⁰ | −0.035 | −202 | −195 | −194 | −197 | −198 | 2.29×10¹⁷ |
| 300 | 10²¹ | +0.005 | −78 | −70 | −69 | −73 | −78 | 5.88×10¹⁷ |
| 600 | 10¹⁷ | −0.514 | −937 | −916 | −918 | −920 | −937 | 4.50×10¹³ |
| 600 | 3×10¹⁷ | −0.457 | −842 | −822 | −823 | −826 | −842 | 1.35×10¹⁴ |
| 600 | 10¹⁸ | −0.395 | −739 | −718 | −720 | −722 | −739 | 4.50×10¹⁴ |
| 600 | 3×10¹⁸ | −0.338 | −644 | −623 | −625 | −627 | −644 | 1.35×10¹⁵ |
| 600 | 10¹⁹ | −0.276 | −540 | −519 | −521 | −523 | −541 | 4.49×10¹⁵ |
| 600 | 3×10¹⁹ | −0.219 | −446 | −424 | −426 | −429 | −446 | 1.34×10¹⁶ |
| 600 | 10²⁰ | −0.155 | −342 | −320 | −322 | −324 | −342 | 4.38×10¹⁶ |
| 600 | 3×10²⁰ | −0.095 | −246 | −222 | −225 | −227 | −247 | 1.24×10¹⁷ |
| 600 | 10²¹ | −0.020 | −143 | −111 | −115 | −118 | −146 | 3.35×10¹⁷ |
| 900 | 10¹⁷ | −0.790 | −989 | −957 | −965 | −964 | −997 | 3.31×10¹³ |
| 900 | 3×10¹⁷ | −0.705 | −896 | −864 | −871 | −871 | −905 | 9.93×10¹³ |
| 900 | 10¹⁸ | −0.612 | −792 | −760 | −767 | −768 | −802 | 3.31×10¹⁴ |
| 900 | 3×10¹⁸ | −0.526 | −698 | −665 | −673 | −673 | −707 | 9.93×10¹⁴ |
| 900 | 10¹⁹ | −0.433 | −594 | −562 | −569 | −569 | −604 | 3.31×10¹⁵ |
| 900 | 3×10¹⁹ | −0.347 | −499 | −467 | −475 | −475 | −509 | 9.88×10¹⁵ |
| 900 | 10²⁰ | −0.253 | −396 | −363 | −371 | −371 | −406 | 3.25×10¹⁶ |
| 900 | 3×10²⁰ | −0.163 | −303 | −269 | −278 | −278 | −314 | 9.40×10¹⁶ |
| 900 | 10²¹ | −0.055 | −208 | −170 | −181 | −180 | −221 | 2.76×10¹⁷ |

With four different tenths of the k-points left out of the fit, the mean S at 300 K and 10¹⁹ electrons per cm³ is −497.7, −497.8, −497.8 and −497.6.

### Limits

The error bar on a Seebeck coefficient from the bands alone is its largest change when a tenth of the k-points is left out of the fit. That covers the sampling alone, and not the functional or the model. Spin–orbit coupling is left out of S731, though heavy elements make up much of a band edge in the run that relaxed the cell, so that side's mass is uncertain. No power factor is given for holes. The holes' conductivity mass is over 3 electron masses, so they would go only about an atomic spacing between collisions, and band transport doesn't describe them. No power factor is given for electrons. The electrons' conductivity mass is over 3 electron masses, so they would go only about an atomic spacing between collisions, and band transport doesn't describe them. The holes are so heavy that they may hop, and the Seebeck coefficient of a band then doesn't apply. The electrons are so heavy that they may hop, and the Seebeck coefficient of a band then doesn't apply. The bands are taken as rigid, and as they are at 0 K. Whether the crystal can be doped so far, or survives these temperatures, isn't decided here.
